# Simulated properties of Sn2B2OF8, polymorph S6

The nominal charges in Sn2B2OF8 are Sn +2, B +3, O -2 and F -1. A structure search gave the polymorphs and their orderings their names. “The learned potential” is the interatomic potential of that search. Our DFT code, like VASP, is a plane-wave DFT code. These logs supplement a report on the compound, whose other calculations supply the inputs that aren't derived here.

S6, an ordered state, as relaxed in r²SCAN+rVV10 with no U, in fractional coordinates:
P1; a 4.526, b 6.526, c 6.686, α 61.7, β 70.8, γ 85.0
Sn 0.799 0.351 0.304
Sn 0.429 0.725 0.784
B 0.239 0.797 0.264
B 0.137 0.125 0.885
O 0.254 0.903 0.017
F 0.171 0.951 0.360
F 0.324 0.428 0.135
F 0.916 0.623 0.931
F 0.076 0.113 0.697
F 0.366 0.314 0.780
F 0.864 0.167 0.032
F 0.006 0.603 0.415
F 0.528 0.706 0.286
Sn has 3 or 5 O/F at 2.14–2.55 Å (uncounted ones from 2.61); B has 4 O/F at 1.39–1.46 Å.
By those neighbours, the Sn polyhedra share edges with one another and form isolated groups; the B polyhedra share corners with one another and form isolated groups. All the bonds between cations and anions together form sheets.

A calculation below may use another cell or other axes, or relax the structure again.

## Charges and bonding of Sn2B2OF8 in polymorph S6

It is one ordered structure, in space group P1.

Bader's analysis divides space at the surfaces across which the electron density has no gradient, so that each nucleus has a basin. The basins were found in the density of all electrons, rebuilt from the projector-augmented waves, with the weights of Yu and Trinkle in critic2. The smooth valence density was then added up in them, since a grid can't resolve the cusps at the nuclei.

The cell has 13 atoms, and these vectors in Å, which fix the axes x, y and z and all fractional coordinates: a₁ = (4.5254, -0.0447, 0.0327); a₂ = (0.6286, 6.4961, 0.0324); a₃ = (2.1901, 2.9471, 5.5871). The density is that of r²SCAN+rVV10 in VASP at 600 eV, on a 6×4×4 mesh of k-points, and is tabulated on a grid of 72×96×96 points.

```
       N       E                     dE             d eps       ncg     rms          rms(c)
DAV:   1    -0.127161928653E+03   -0.12716E+03   -0.33757E+00 11576   0.245E+01    0.134E+00
DAV:   2    -0.127162179452E+03   -0.25080E-03   -0.39119E-01 12080   0.709E+00    0.837E-01
DAV:   3    -0.127172006029E+03   -0.98266E-02   -0.10772E-01 11528   0.338E+00    0.409E-01
DAV:   4    -0.127172103367E+03   -0.97339E-04   -0.15163E-02 12160   0.178E+00    0.218E-01
DAV:   5    -0.127173349968E+03   -0.12466E-02   -0.48625E-03 11648   0.939E-01    0.668E-02
DAV:   6    -0.127173467454E+03   -0.11749E-03   -0.75938E-04 11576   0.317E-01    0.399E-02
DAV:   7    -0.127173535041E+03   -0.67587E-04   -0.36935E-04 10960   0.257E-01    0.206E-02
DAV:   8    -0.127173535096E+03   -0.54542E-07   -0.86879E-05  7224   0.124E-01    0.128E-02
DAV:   9    -0.127173528496E+03    0.65995E-05   -0.49244E-05  9720   0.113E-01    0.739E-03
DAV:  10    -0.127173523414E+03    0.50821E-05   -0.63454E-06  5280   0.505E-02    0.379E-03
DAV:  11    -0.127173522777E+03    0.63737E-06   -0.20784E-06  4992   0.398E-02
   1 F= -.12717352E+03 E0= -.12717352E+03  d E =-.335836E-20
```

This is critic2's table, with the atoms in order of atomic number. Volumes are in bohr³, each of 0.14818 Å³. The last column has the valence electrons in each basin, and the columns cp, ncp and mult, which label the sites, aren't used. Nor are Pop and Lap, the sums of the whole density and its Laplacian, which the cusps spoil.

```
* Integrated atomic properties
# Integrable properties 1 to 4
# Id   cp   ncp   Name  Z   mult     Volume            Pop             Lap          electrons
  1    1    1      B    5   --   7.18577126E+00  2.50227813E+00  4.55678194E-01  5.11902329E-01
  2    2    2      B    5   --   7.19919749E+00  2.52826558E+00  1.22710739E+00  5.13208726E-01
  3    3    3      O    8   --   8.63825808E+01  9.54901042E+00  9.43963317E-01  7.57284923E+00
  4    4    4      F    9   --   9.35869717E+01  9.85328132E+00  2.36568714E-01  7.86237624E+00
  5    5    5      F    9   --   8.37504560E+01  9.82049726E+00 -1.46197189E-01  7.77974102E+00
  6    6    6      F    9   --   8.85832381E+01  9.83428743E+00  1.14213628E+00  7.78463575E+00
  7    7    7      F    9   --   9.52863474E+01  9.86724039E+00 -1.68598233E+00  7.86368875E+00
  8    8    8      F    9   --   9.47176959E+01  9.90662453E+00  2.53859498E+00  7.86235454E+00
  9    9    9      F    9   --   9.39941775E+01  9.93753810E+00  1.52589941E-01  7.85079101E+00
  10   10   10     F    9   --   8.87644503E+01  9.84481720E+00 -3.08263620E-01  7.84988176E+00
  11   11   11     F    9   --   8.55659940E+01  9.85175023E+00  6.26703322E+00  7.85736685E+00
  12   12   12     Sn   50  --   1.34280222E+02  4.67616820E+01 -5.84006199E-01  1.23158050E+01
  13   13   13     Sn   50  --   1.44474985E+02  4.71056264E+01 -1.02392227E+01  1.23753978E+01
------------------------------------------------------------------------------------------------
  Sum                            1.10377209E+03  1.87362899E+02  7.88702437E-13  9.59999991E+01
```

critic2 took 1.5 s, reading the grids included, with 16 threads (Intel(R) Xeon(R) Processor).

The basins hold 96.000 of the cell's 96 valence electrons, and fill 163.56 of its 163.56 Å³. An atom's charge is the valence count that the calculation gives it, less the electrons N in its basin. Its radius is that of a sphere of the basin's volume.

| Site | Atoms | Fractional position | Valence | N | Charge (e) | Volume (Å³) | Radius (Å) |
| --- | --- | --- | --- | --- | --- | --- | --- |
| Sn1 | 1 | 0.799 0.351 0.304 | 14 | 12.316 | +1.684 | 19.90 | 1.68 |
| Sn2 | 1 | 0.429 0.725 0.784 | 14 | 12.375 | +1.625 | 21.41 | 1.72 |
| B1 | 1 | 0.239 0.797 0.264 | 3 | 0.512 | +2.488 | 1.06 | 0.63 |
| B2 | 1 | 0.137 0.125 0.885 | 3 | 0.513 | +2.487 | 1.07 | 0.63 |
| O | 1 | 0.254 0.903 0.017 | 6 | 7.573 | -1.573 | 12.80 | 1.45 |
| F1 | 1 | 0.171 0.951 0.360 | 7 | 7.862 | -0.862 | 13.87 | 1.49 |
| F2 | 1 | 0.324 0.428 0.135 | 7 | 7.780 | -0.780 | 12.41 | 1.44 |
| F3 | 1 | 0.916 0.623 0.931 | 7 | 7.785 | -0.785 | 13.13 | 1.46 |
| F4 | 1 | 0.076 0.113 0.697 | 7 | 7.864 | -0.864 | 14.12 | 1.50 |
| F5 | 1 | 0.366 0.314 0.780 | 7 | 7.862 | -0.862 | 14.04 | 1.50 |
| F6 | 1 | 0.864 0.167 0.032 | 7 | 7.851 | -0.851 | 13.93 | 1.49 |
| F7 | 1 | 0.006 0.603 0.415 | 7 | 7.850 | -0.850 | 13.15 | 1.46 |
| F8 | 1 | 0.528 0.706 0.286 | 7 | 7.857 | -0.857 | 12.68 | 1.45 |

For an error bar the charges were found again in r²SCAN with lighter settings: 500 eV, a 2×2×2 mesh, a grid of 54×80×80 points and no rVV10.

```
* Integrated atomic properties
# Integrable properties 1 to 4
# Id   cp   ncp   Name  Z   mult     Volume            Pop             Lap          electrons
  1    1    1      B    5   --   7.36120903E+00  2.54433422E+00 -1.57953404E+00  5.23328834E-01
  2    2    2      B    5   --   7.34978462E+00  2.51790814E+00  2.38392126E-01  5.24223946E-01
  3    3    3      O    8   --   8.67234958E+01  9.52609881E+00  4.29430872E+00  7.56857889E+00
  4    4    4      F    9   --   9.38928947E+01  1.00506035E+01  8.02022951E-01  7.86102744E+00
  5    5    5      F    9   --   8.34384398E+01  9.70974993E+00  6.23703182E-02  7.77774122E+00
  6    6    6      F    9   --   8.81700771E+01  9.69538192E+00  3.02196694E+00  7.78239552E+00
  7    7    7      F    9   --   9.54740699E+01  1.01209467E+01  1.07496725E-01  7.86215181E+00
  8    8    8      F    9   --   9.47276876E+01  9.81186760E+00  8.89763573E+00  7.85869352E+00
  9    9    9      F    9   --   9.37897824E+01  9.75189395E+00  3.57185315E-01  7.84683165E+00
  10   10   10     F    9   --   8.86775508E+01  9.76658987E+00 -3.98613908E-01  7.84720627E+00
  11   11   11     F    9   --   8.51782839E+01  9.74000344E+00  7.94274525E+00  7.85190016E+00
  12   12   12     Sn   50  --   1.34476259E+02  4.68722716E+01 -4.69538174E-01  1.23184274E+01
  13   13   13     Sn   50  --   1.44512553E+02  4.85405284E+01 -2.32764379E+01  1.23774968E+01
------------------------------------------------------------------------------------------------
  Sum                            1.10377209E+03  1.88648178E+02 -2.00373051E-12  9.60000035E+01
```

critic2 took 1.1 s, reading the grids included, with 16 threads (AMD EPYC).

Then they were found with those settings in the hybrid HSE06.

```
       N       E                     dE             d eps       ncg     rms          rms(c)
DAV:   1    -0.913230280068E+02   -0.91323E+02   -0.23834E+00  1452   0.113E+01    0.701E-01
DAV:   2    -0.913614759218E+02   -0.38448E-01   -0.27316E-01  1726   0.580E+00    0.655E-01
DAV:   3    -0.913634276833E+02   -0.19518E-02   -0.12139E-02  1490   0.118E+00    0.509E-01
DAV:   4    -0.913643421268E+02   -0.91444E-03   -0.29431E-03  1138   0.626E-01    0.374E-01
DAV:   5    -0.913651008215E+02   -0.75869E-03   -0.98392E-04   778   0.526E-01    0.278E-01
DAV:   6    -0.913655947765E+02   -0.49395E-03   -0.55139E-04   584   0.531E-01    0.206E-01
DAV:   7    -0.913659305401E+02   -0.33576E-03   -0.91189E-04   586   0.553E-01    0.153E-01
DAV:   8    -0.913661640383E+02   -0.23350E-03   -0.63261E-04   556   0.501E-01    0.116E-01
DAV:   9    -0.913663167131E+02   -0.15267E-03   -0.34485E-04   532   0.509E-01    0.870E-02
DAV:  10    -0.913664162879E+02   -0.99575E-04   -0.29408E-04   508   0.467E-01    0.641E-02
DAV:  11    -0.913664906524E+02   -0.74364E-04   -0.29584E-04   504   0.464E-01    0.484E-02
DAV:  12    -0.913665438491E+02   -0.53197E-04   -0.24607E-04   496   0.413E-01    0.360E-02
DAV:  13    -0.913665845045E+02   -0.40655E-04   -0.21282E-04   496   0.420E-01    0.277E-02
DAV:  14    -0.913666159528E+02   -0.31448E-04   -0.18881E-04   496   0.359E-01
   1 F= -.91366616E+02 E0= -.91366616E+02  d E =-.108697E-16
```

```
* Integrated atomic properties
# Integrable properties 1 to 4
# Id   cp   ncp   Name  Z   mult     Volume            Pop             Lap          electrons
  1    1    1      B    5   --   7.57150174E+00  2.56303916E+00 -1.58666940E+00  5.41901100E-01
  2    2    2      B    5   --   7.56084085E+00  2.53670120E+00  1.72691649E-01  5.42895789E-01
  3    3    3      O    8   --   8.65848721E+01  9.51784755E+00  4.21091744E+00  7.56022863E+00
  4    4    4      F    9   --   9.39849405E+01  1.00512386E+01  7.71705027E-01  7.86167225E+00
  5    5    5      F    9   --   8.36933163E+01  9.72098667E+00  5.20263911E-02  7.78880474E+00
  6    6    6      F    9   --   8.84868230E+01  9.70713284E+00  2.85065400E+00  7.79400094E+00
  7    7    7      F    9   --   9.56106517E+01  1.01218458E+01  2.12869829E-01  7.86307681E+00
  8    8    8      F    9   --   9.48673663E+01  9.81231610E+00  9.05397719E+00  7.85906293E+00
  9    9    9      F    9   --   9.38835924E+01  9.75153680E+00  2.51073777E-01  7.84633339E+00
  10   10   10     F    9   --   8.87968973E+01  9.76737280E+00 -3.83526954E-01  7.84788350E+00
  11   11   11     F    9   --   8.52319198E+01  9.74004822E+00  8.17399876E+00  7.85179008E+00
  12   12   12     Sn   50  --   1.33700512E+02  4.68440771E+01 -4.35267307E-01  1.22908805E+01
  13   13   13     Sn   50  --   1.43798853E+02  4.85141885E+01 -2.33444504E+01  1.23514729E+01
------------------------------------------------------------------------------------------------
  Sum                            1.10377209E+03  1.88648331E+02  4.28457270E-12  9.60000035E+01
```

The error bar is the root of the sum of the squares of the two changes in each element's mean. It covers the settings and the choice between these two functionals, and not the choice of how to divide space.

| Element | First run (e) | Lighter settings (e) | HSE06 (e) | ± |
| --- | --- | --- | --- | --- |
| Sn | +1.654 | +1.652 | +1.679 | 0.027 |
| B | +2.487 | +2.476 | +2.458 | 0.022 |
| O | -1.573 | -1.569 | -1.560 | 0.009 |
| F | -0.839 | -0.836 | -0.839 | 0.004 |

Hirshfeld's rule divides space otherwise. It shares the density at each point among the atoms in proportion to their free, neutral densities, and usually gives smaller charges. Here it was applied to the smooth valence density of the first run.

```
* Integrated atomic properties
# Integrable properties 1 to 4
# Id   cp   ncp   Name  Z   mult     Volume            Pop             Lap          electrons
  1    1    1      B    5   --   7.01481415E+01  4.73839687E+00  6.47916007E+00  2.76900579E+00
  2    2    2      B    5   --   7.32947678E+01  4.76388287E+00  6.49379988E+00  2.76959619E+00
  3    3    3      O    8   --   5.22255165E+01  8.22342846E+00 -2.88613397E+00  6.23614245E+00
  4    4    4      F    9   --   6.44749066E+01  9.15350287E+00 -2.42257089E+00  7.15670695E+00
  5    5    5      F    9   --   5.82474055E+01  9.25973621E+00 -2.30864016E+00  7.21606791E+00
  6    6    6      F    9   --   5.98710503E+01  9.26860547E+00 -2.32166524E+00  7.21606489E+00
  7    7    7      F    9   --   6.50812355E+01  9.16944670E+00 -2.44192573E+00  7.16046964E+00
  8    8    8      F    9   --   6.50390986E+01  9.21120885E+00 -2.44828898E+00  7.16144941E+00
  9    9    9      F    9   --   6.51140982E+01  9.23655395E+00 -2.46300886E+00  7.14389775E+00
  10   10   10     F    9   --   6.16145206E+01  9.14863804E+00 -2.48976618E+00  7.14841148E+00
  11   11   11     F    9   --   5.97280908E+01  9.14516747E+00 -2.50416776E+00  7.14500092E+00
  12   12   12     Sn   50  --   2.00098193E+02  4.78668366E+01  4.89598842E+00  1.34251163E+01
  13   13   13     Sn   50  --   2.08835063E+02  4.81774946E+01  4.41721940E+00  1.34520694E+01
------------------------------------------------------------------------------------------------
  Sum                            1.10377209E+03  1.87362899E+02 -6.45954401E-11  9.59999991E+01
```

critic2 took 5.5 s, reading the grids included, with 16 threads (Intel(R) Xeon(R) Processor).

| Element | Valence | Mean N | Hirshfeld charge (e) | Bader charge (e) |
| --- | --- | --- | --- | --- |
| Sn | 14 | 13.439 | +0.561 | +1.654 |
| B | 3 | 2.769 | +0.231 | +2.487 |
| O | 6 | 6.236 | -0.236 | -1.573 |
| F | 7 | 7.169 | -0.169 | -0.839 |

The nominal charges are oxidation states that were assumed with the composition, and not calculated, so they need not be this structure's. Against them the mean Bader charges are Sn +1.65 for +2 (83%), B +2.49 for +3 (83%), O -1.57 for -2 (79%) and F -0.84 for -1 (84%).

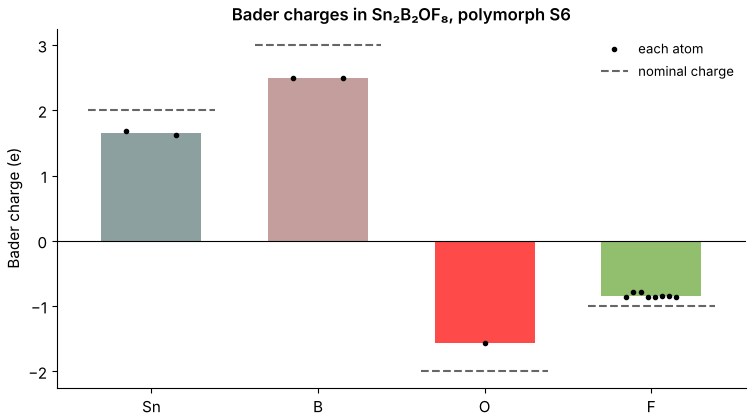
The Bader charge of each atom (dots) and each element's mean (bars), with the assumed nominal charges (dashed).

Neighbours are pairs with no third atom in the sphere that they span, and within 1.2 times either atom's nearest distance, with each distance scaled by the two covalent radii. A contact with under a fifth of the density of the densest one between the same elements is left out, as is one whose line dips twice. Along each pair's straight line the density of all electrons was interpolated, and its least value found. That lies close to the bond critical point of an unbent bond. It is low where closed shells touch, and higher where electrons are shared. Its place divides the distance into two radii.

| Pair | Distance (Å) | In the cell | Least density (e/Å³) | First radius (Å) | Second radius (Å) |
| --- | --- | --- | --- | --- | --- |
| B1–O | 1.439 | 1 | 1.192 | 0.46 | 0.98 |
| B2–O | 1.456 | 1 | 1.140 | 0.47 | 0.99 |
| B1–F1 | 1.394 | 1 | 1.168 | 0.46 | 0.93 |
| B2–F6 | 1.403 | 1 | 1.133 | 0.46 | 0.94 |
| B1–F8 | 1.413 | 1 | 1.099 | 0.47 | 0.95 |
| B2–F5 | 1.413 | 1 | 1.106 | 0.47 | 0.95 |
| B2–F4 | 1.415 | 1 | 1.103 | 0.47 | 0.95 |
| B1–F7 | 1.435 | 1 | 1.033 | 0.47 | 0.96 |
| Sn2–O | 2.271 | 1 | 0.421 | 1.16 | 1.11 |
| Sn2–F2 | 2.143 | 1 | 0.491 | 1.09 | 1.05 |
| Sn1–F3 | 2.179 | 1 | 0.453 | 1.11 | 1.07 |
| Sn2–F3 | 2.220 | 1 | 0.406 | 1.15 | 1.07 |
| Sn1–F2 | 2.253 | 1 | 0.382 | 1.15 | 1.10 |
| Sn1–F7 | 2.451 | 1 | 0.238 | 1.27 | 1.18 |
| Sn1–F8 | 2.493 | 1 | 0.212 | 1.30 | 1.20 |
| Sn1–F6 | 2.547 | 1 | 0.194 | 1.32 | 1.22 |
| Sn2–F3 | 2.613 | 1 | 0.174 | 1.38 | 1.23 |

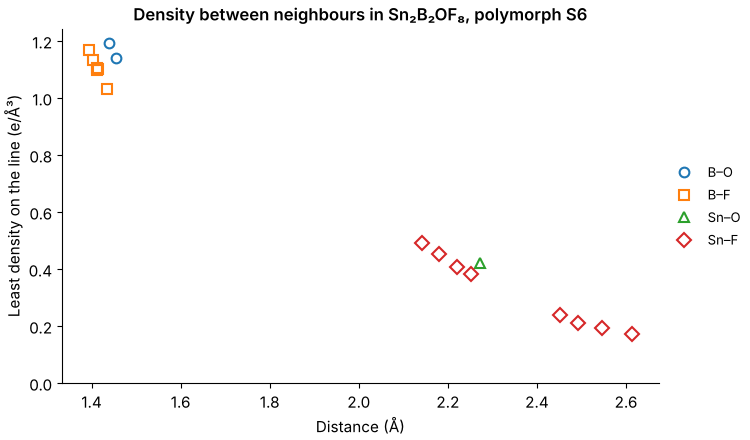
The least electron density on the straight line between each pair of neighbours, against their distance.

This is the density in e/Å³ along the densest contact of each pair of elements, against the share of the way from the first atom to the second.

| Share | B–O, 1.44 Å | B–F, 1.39 Å | Sn–O, 2.27 Å | Sn–F, 2.14 Å |
| --- | --- | --- | --- | --- |
| 0.15 | 9.97 | 11.1 | 27.8 | 30.2 |
| 0.20 | 3.39 | 3.78 | 16.7 | 19.3 |
| 0.25 | 1.63 | 1.73 | 7.76 | 9.8 |
| 0.30 | 1.22 | 1.22 | 3.33 | 4.44 |
| 0.35 | 1.21 | 1.18 | 1.5 | 2.03 |
| 0.40 | 1.34 | 1.32 | 0.776 | 1.03 |
| 0.45 | 1.53 | 1.56 | 0.499 | 0.624 |
| 0.50 | 1.81 | 1.91 | 0.421 | 0.497 |
| 0.55 | 2.2 | 2.41 | 0.458 | 0.522 |
| 0.60 | 2.71 | 3.12 | 0.599 | 0.683 |
| 0.65 | 3.41 | 4.13 | 0.888 | 1.04 |
| 0.70 | 4.31 | 5.56 | 1.42 | 1.73 |
| 0.75 | 5.4 | 7.43 | 2.32 | 2.96 |
| 0.80 | 6.71 | 9.69 | 3.79 | 5.14 |
| 0.85 | 10.2 | 13.8 | 5.84 | 8.53 |

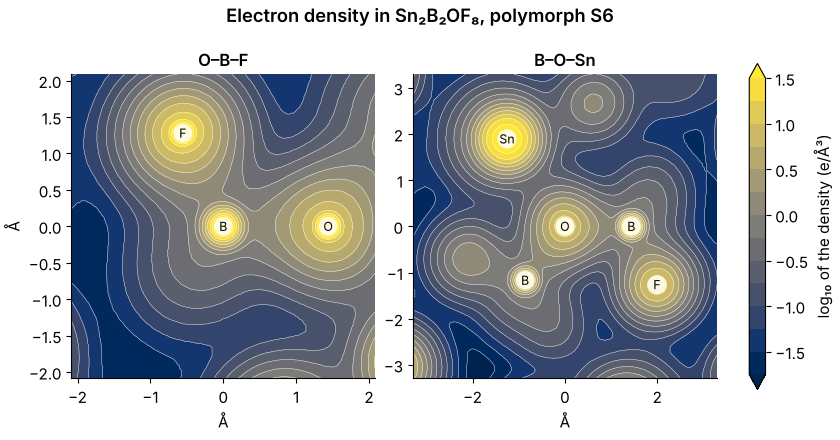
The density of all electrons in planes through O–B–F and B–O–Sn, with contours a quarter of a decade apart. Atoms within 0.35 Å of a plane are labelled.

The electron localisation function, ELF, is near 1 where electrons pair, 0.5 in a uniform gas, and near 0 between closed shells. It was found from the smooth valence orbitals on a grid of 28×40×40 points, so it is only qualitative near a nucleus, and means nothing inside the cores. These are its values along the same lines.

| Share | B–O | B–F | Sn–O | Sn–F |
| --- | --- | --- | --- | --- |
| 0.25 | 0.45 | 0.33 | 0.07 | 0.04 |
| 0.30 | 0.65 | 0.54 | 0.15 | 0.12 |
| 0.35 | 0.80 | 0.71 | 0.23 | 0.19 |
| 0.40 | 0.88 | 0.81 | 0.24 | 0.22 |
| 0.45 | 0.89 | 0.84 | 0.19 | 0.19 |
| 0.50 | 0.89 | 0.85 | 0.19 | 0.17 |
| 0.55 | 0.89 | 0.85 | 0.34 | 0.25 |
| 0.60 | 0.88 | 0.84 | 0.59 | 0.47 |
| 0.65 | 0.85 | 0.81 | 0.78 | 0.70 |
| 0.70 | 0.79 | 0.76 | 0.85 | 0.80 |
| 0.75 | 0.70 | 0.69 | 0.86 | 0.82 |

| Pair | Mean ELF where the density is least |
| --- | --- |
| B–O | 0.72 |
| B–F | 0.63 |
| Sn–O | 0.21 |
| Sn–F | 0.12 |

Only the outer shell of B counts in this ELF, which raises it beside that element even where a bond is ionic. A high value there doesn't show covalent bonding.

Its maxima above 0.6 that lie over 0.45 Å from every nucleus mark bonding pairs, lone pairs, or the closed outer shell of an anion or a cation. One this close to a heavy atom can lie inside its core. In a void with almost no density the function is unreliable. Those over 0.5 Å beyond the nearest atom's covalent radius aren't listed. This is the highest beside each site.

| Nearest site | ELF | Fractional position | Distance (Å) | Next nearest | Its distance (Å) |
| --- | --- | --- | --- | --- | --- |
| B2 | 0.89 | 0.214 0.025 0.950 | 0.73 | O | 0.75 |
| B1 | 0.89 | 0.250 0.850 0.150 | 0.66 | O | 0.78 |
| O | 0.87 | 0.393 0.925 0.975 | 0.60 | B1 | 1.61 |
| F7 | 0.86 | 0.036 0.550 0.500 | 0.56 | B1 | 1.68 |
| F6 | 0.86 | 0.750 0.125 0.050 | 0.56 | B2 | 1.74 |
| F8 | 0.86 | 0.607 0.775 0.275 | 0.56 | B1 | 1.68 |
| F4 | 0.86 | 0.071 0.200 0.625 | 0.55 | B2 | 1.69 |
| F1 | 0.86 | 0.250 0.025 0.325 | 0.53 | B1 | 1.73 |
| F5 | 0.86 | 0.429 0.300 0.850 | 0.59 | B2 | 1.70 |
| F2 | 0.86 | 0.357 0.350 0.125 | 0.55 | F1 | 2.36 |
| F3 | 0.85 | 0.929 0.575 0.875 | 0.58 | Sn2 | 2.31 |
| Sn2 | 0.78 | 0.607 0.850 0.525 | 1.47 | F8 | 2.33 |
| Sn1 | 0.72 | 0.643 0.150 0.525 | 1.43 | F5 | 2.39 |

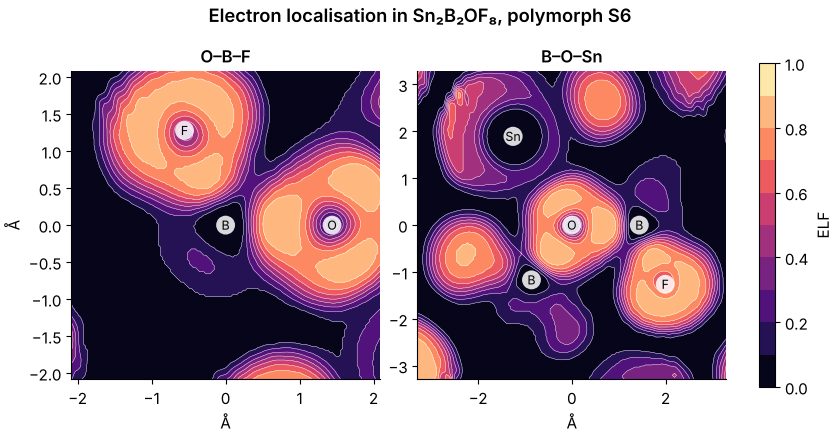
The electron localisation function of the valence electrons in planes through O–B–F and B–O–Sn. Atoms within 0.35 Å of a plane are labelled, and values inside their cores mean nothing. Any specks or ragged edges where the density is low are numerical noise.

VASP averages an electron's electrostatic energy in the smooth density over a small sphere round each nucleus. Between atoms of one element, a lower energy tends to bind the core electrons more tightly. It isn't a core level, which also feels exchange and correlation, and the true shape of the atom's own shells inside its sphere. So calculated core levels can split by more or less. These are VASP's values in eV, with the atoms in order of atomic number.

```
 average (electrostatic) potential at core
       1 -32.2851       2 -32.2075       3-122.0075       4-120.2780       5-120.1173
       6-120.1803       7-120.2419       8-120.1494       9-120.3385      10-120.4066
      11-120.4146      12 -83.6338      13 -83.4315
```

| Site | Energy at the core (eV) | Below the element's mean (eV) | Madelung potential of the Bader charges (V) | Of the nominal charges (V) |
| --- | --- | --- | --- | --- |
| Sn1 | -83.634 | +0.10 | -15.64 | -18.76 |
| Sn2 | -83.431 | -0.10 | -14.99 | -18.59 |
| B1 | -32.285 | +0.04 | -32.47 | -39.14 |
| B2 | -32.208 | -0.04 | -32.33 | -38.91 |
| O | -122.007 | 0.00 | +26.05 | +32.25 |
| F1 | -120.278 | +0.01 | +13.76 | +16.35 |
| F2 | -120.117 | -0.15 | +7.43 | +9.24 |
| F3 | -120.180 | -0.09 | +7.55 | +9.36 |
| F4 | -120.242 | -0.02 | +13.11 | +15.53 |
| F5 | -120.149 | -0.12 | +12.90 | +15.34 |
| F6 | -120.338 | +0.07 | +12.94 | +15.40 |
| F7 | -120.407 | +0.14 | +12.59 | +15.03 |
| F8 | -120.415 | +0.15 | +12.85 | +15.19 |

The Madelung potentials are Ewald sums over point charges at the other nuclei. A higher one binds electrons more tightly, but it leaves out the atom's own charge and the shapes of its neighbours, so it need not follow small shifts. Their energy, E = ½ Σ qV, is -12.75 eV per atom with the Bader charges and -18.65 with the nominal ones.

## Thermal expansion and heat capacity of polymorph S6

The phonons here are calculated in the learned interatomic potential that was used for the structure search.

A harmonic crystal doesn't expand. A real one does because its frequencies change with strain, so that straining it can lower the phonons' free energy at the cost of some elastic energy. Two routes are taken. The first expands to first order about the static structure, which gives every direction. The second finds the least of the free energy over several volumes, which also gives the bulk modulus against temperature, but it keeps the static shape of the cell at each volume. Neither includes the change of frequency that the phonons' own amplitudes bring.

### Polymorph S6

The structure (P1, 13 atoms) was taken from DFT and relaxed again in the learned potential, since phonons need a structure at rest in the forces that are used. Its volume went from 12.582 to 12.980 Å³ per atom, a change of 3.2%, and the furthest that an atom moved within the cell was 0.102 Å. The conventional cell is then a = 4.611, b = 6.575 and c = 6.711 Å, with α = 61.7°, β = 70.7° and γ = 83.8°.

The force constants come from moving each of the 13 atoms of the primitive cell by ±0.02 Å along three axes, in a supercell of 2535 atoms. On a mesh of 14×10×10 wave vectors, which avoids Γ, the frequencies reach 37.00 THz and average 12.16 THz. As interpolated, the lowest is imaginary, at 0.07i THz, and the 0.00% of the modes that are imaginary or under 0.1 THz are left out of every sum.

The softest interpolated modes were calculated again in supercells that hold their wave vectors, which are given in the conventional cell's reciprocal axes.

| q | Atoms in the supercell | Lowest mode as interpolated (THz) | Calculated directly (THz) |
| --- | --- | --- | --- |
| (−1/25, 1/25, 1/25) | 325 | 0.11i | 0.21 |

The mesh's modes are spread as follows, per atom of the crystal. Each mode is divided among the elements by their shares of its kinetic energy.

| Frequency (THz) | All | B | O | F | Sn |
| --- | --- | --- | --- | --- | --- |
| 0.00 to 1.23 | 0.0849 | 0.0031 | 0.0026 | 0.0252 | 0.0540 |
| 1.23 to 2.47 | 0.3835 | 0.0141 | 0.0101 | 0.1476 | 0.2117 |
| 2.47 to 3.70 | 0.3156 | 0.0113 | 0.0149 | 0.2259 | 0.0635 |
| 3.70 to 4.93 | 0.1902 | 0.0079 | 0.0122 | 0.1475 | 0.0226 |
| 4.93 to 6.17 | 0.1878 | 0.0037 | 0.0056 | 0.1089 | 0.0696 |
| 6.17 to 7.40 | 0.1487 | 0.0030 | 0.0055 | 0.1279 | 0.0122 |
| 7.40 to 8.64 | 0.0785 | 0.0006 | 0.0003 | 0.0718 | 0.0057 |
| 8.64 to 9.87 | 0.3030 | 0.0082 | 0.0010 | 0.2856 | 0.0082 |
| 9.87 to 11.10 | 0.0769 | 0.0004 | 0.0008 | 0.0704 | 0.0053 |
| 11.10 to 12.34 | 0.1492 | 0.0014 | 0.0193 | 0.1219 | 0.0066 |
| 12.34 to 13.57 | 0.0136 | 0.0006 | 0.0012 | 0.0113 | 0.0005 |
| 13.57 to 14.80 | 0.1873 | 0.0143 | 0.0093 | 0.1629 | 0.0007 |
| 14.80 to 16.04 | 0.0345 | 0.0030 | 0.0003 | 0.0312 | 0.0001 |
| 16.04 to 17.27 | 0.0769 | 0.0028 | 0.0258 | 0.0483 | 0.0001 |
| 17.27 to 18.50 | 0.0769 | 0.0130 | 0.0124 | 0.0515 | 0.0001 |
| 18.50 to 19.74 | 0.0769 | 0.0051 | 0.0203 | 0.0514 | 0.0002 |
| 22.20 to 23.44 | 0.0769 | 0.0021 | 0.0298 | 0.0449 | 0.0001 |
| 23.44 to 24.67 | 0.0553 | 0.0147 | 0.0085 | 0.0321 | 0.0000 |
| 24.67 to 25.91 | 0.0216 | 0.0049 | 0.0042 | 0.0125 | 0.0000 |
| 28.37 to 29.61 | 0.0669 | 0.0522 | 0.0024 | 0.0122 | 0.0001 |
| 29.61 to 30.84 | 0.0122 | 0.0095 | 0.0005 | 0.0022 | 0.0000 |
| 30.84 to 32.07 | 0.1625 | 0.1159 | 0.0244 | 0.0221 | 0.0001 |
| 32.07 to 33.31 | 0.1273 | 0.0972 | 0.0112 | 0.0187 | 0.0001 |
| 33.31 to 34.54 | 0.0457 | 0.0354 | 0.0044 | 0.0058 | 0.0000 |
| 34.54 to 35.77 | 0.0379 | 0.0299 | 0.0028 | 0.0052 | 0.0000 |
| 35.77 to 37.01 | 0.0090 | 0.0071 | 0.0006 | 0.0013 | 0.0000 |

#### Heat capacity and entropy

With x = hν/kT, a mode adds k·x²eˣ/(eˣ − 1)² to the heat capacity, k[x/(eˣ − 1) − ln(1 − e⁻ˣ)] to the entropy, and hν/2 + kT ln(1 − e⁻ˣ) to the free energy. These are averaged over the mesh, and given per atom. The mean square frequency is 254.21 THz², which corresponds to a Debye temperature of (h/k)·√(5⟨ν²⟩/3) = 988 K.

| T (K) | Free energy (meV) | Energy (meV) | Entropy (k) | Cv (k) | Cv (J/(g K)) |
| --- | --- | --- | --- | --- | --- |
| 0 | 75.45 | 75.45 | 0.0000 | 0.0000 | 0.0000 |
| 30 | 75.33 | 75.74 | 0.1605 | 0.3321 | 0.0841 |
| 40 | 75.14 | 76.10 | 0.2784 | 0.4916 | 0.1244 |
| 50 | 74.85 | 76.58 | 0.4035 | 0.6322 | 0.1600 |
| 75 | 73.64 | 78.27 | 0.7172 | 0.9232 | 0.2337 |
| 100 | 71.77 | 80.52 | 1.0163 | 1.1599 | 0.2936 |
| 125 | 69.27 | 83.24 | 1.2971 | 1.3588 | 0.3439 |
| 150 | 66.19 | 86.36 | 1.5602 | 1.5275 | 0.3866 |
| 200 | 58.42 | 93.55 | 2.0383 | 1.7969 | 0.4548 |
| 250 | 48.70 | 101.75 | 2.4624 | 2.0038 | 0.5072 |
| 300 | 37.26 | 110.75 | 2.8428 | 2.1682 | 0.5488 |
| 350 | 24.26 | 120.39 | 3.1874 | 2.3007 | 0.5824 |
| 400 | 9.84 | 130.54 | 3.5019 | 2.4081 | 0.6095 |
| 450 | −5.88 | 141.11 | 3.7907 | 2.4954 | 0.6316 |
| 500 | −22.80 | 152.02 | 4.0575 | 2.5666 | 0.6497 |
| 600 | −59.87 | 174.63 | 4.5354 | 2.6732 | 0.6766 |
| 700 | −100.79 | 198.00 | 4.9534 | 2.7467 | 0.6952 |
| 800 | −145.10 | 221.91 | 5.3237 | 2.7989 | 0.7084 |
| 900 | −192.44 | 246.20 | 5.6557 | 2.8369 | 0.7181 |
| 1000 | −242.49 | 270.77 | 5.9561 | 2.8654 | 0.7253 |

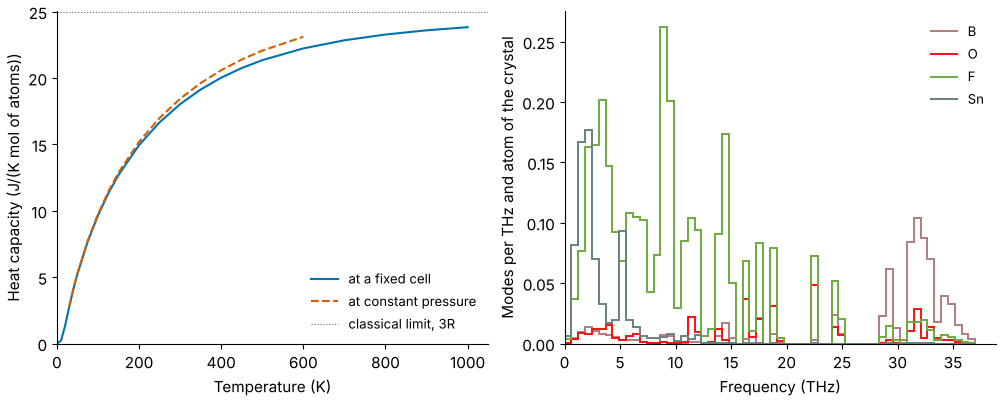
The lattice's heat capacity in S6 (left), and the density of the phonons from which it comes, divided among the elements by their shares of each mode's kinetic energy (right). The curve at constant pressure ends before the strain from warming passes 1.7% in the mean or 3% in one direction.

#### Stiffness

The cell was strained by ±0.6% in each of the six Voigt directions, with shears as engineering strains, and its atoms were relaxed each time. x, y and z are the Cartesian axes in which the conventional cell's unit vectors are a = (1.000, 0.000, 0.000), b = (0.107, 0.994, 0.000), c = (0.331, 0.441, 0.834). Stresses are in GPa, and positive in tension.

| Strain | xx | yy | zz | yz | xz | xy | Energy (meV/atom) | Largest shift (Å) |
| --- | --- | --- | --- | --- | --- | --- | --- | --- |
| +xx | 0.206 | 0.039 | 0.054 | −0.003 | 0.028 | −0.032 | 0.051 | 0.020 |
| −xx | −0.223 | −0.042 | −0.057 | 0.004 | −0.031 | 0.034 | 0.054 | 0.021 |
| +yy | 0.039 | 0.383 | 0.120 | 0.048 | 0.011 | −0.009 | 0.094 | 0.015 |
| −yy | −0.043 | −0.430 | −0.128 | −0.053 | −0.012 | 0.011 | 0.102 | 0.014 |
| +zz | 0.052 | 0.120 | 0.194 | 0.022 | 0.027 | −0.003 | 0.048 | 0.012 |
| −zz | −0.058 | −0.128 | −0.209 | −0.025 | −0.029 | 0.002 | 0.051 | 0.012 |
| +yz | −0.005 | 0.045 | 0.020 | 0.113 | 0.002 | 0.002 | 0.028 | 0.008 |
| −yz | 0.003 | −0.051 | −0.026 | −0.114 | −0.002 | −0.002 | 0.028 | 0.008 |
| +xz | 0.028 | 0.008 | 0.026 | 0.002 | 0.078 | 0.005 | 0.019 | 0.007 |
| −xz | −0.031 | −0.011 | −0.032 | −0.002 | −0.080 | −0.004 | 0.019 | 0.007 |
| +xy | −0.034 | −0.009 | −0.003 | 0.001 | 0.004 | 0.055 | 0.013 | 0.008 |
| −xy | 0.032 | 0.006 | 0.002 | −0.002 | −0.003 | −0.053 | 0.013 | 0.008 |

Each column of the stiffness is the difference between two such stresses over 0.012. So C₁₁ = (0.206 − (−0.223))/0.012 = 35.8 GPa. Making the matrix symmetric and giving it the relaxed structure's symmetry changes no entry by more than 0.3 GPa.

| C (GPa) | xx | yy | zz | yz | xz | xy |
| --- | --- | --- | --- | --- | --- | --- |
| xx | 35.8 | 6.8 | 9.2 | −0.6 | 4.9 | −5.5 |
| yy | 6.8 | 67.7 | 20.6 | 8.2 | 1.8 | −1.4 |
| zz | 9.2 | 20.6 | 33.5 | 3.9 | 4.7 | −0.4 |
| yz | −0.6 | 8.2 | 3.9 | 18.9 | 0.3 | 0.3 |
| xz | 4.9 | 1.8 | 4.7 | 0.3 | 13.1 | 0.6 |
| xy | −5.5 | −1.4 | −0.4 | 0.3 | 0.6 | 9.0 |

Its least eigenvalue is 7.4 GPa, so it resists every strain. Its inverse is the compliance S, and one over the sum of S's upper left nine entries is the static bulk modulus under even pressure, 17.9 GPa.

#### Grüneisen parameters

The force constants were calculated again in each of the twelve strained cells. A mode with eigenvector e and angular frequency ω then has γᵢ = −⟨e|∂D/∂εᵢ|e⟩/(2ω²) = −∂ln ω/∂εᵢ, where D is the dynamical matrix, and its volume parameter is the mean of γ along x, y and z. The optical modes at Γ are these. Modes within 0.005 THz share their mean. No separate long-range electric term is added to the phonons, so the splitting of longitudinal from transverse optical modes is missing at Γ and rough near it.

| Mode | THz | Mostly | γ xx | γ yy | γ zz | γ volume |
| --- | --- | --- | --- | --- | --- | --- |
| 4 | 1.90 | Sn 74% | −0.85 | 1.85 | −1.21 | −0.07 |
| 5 | 2.02 | Sn 68% | 0.61 | 3.96 | 2.53 | 2.36 |
| 6 | 2.14 | F 58% | 1.04 | 3.77 | 0.84 | 1.89 |
| 7 | 2.22 | F 53% | 0.34 | 1.09 | 1.42 | 0.95 |
| 8 | 2.92 | F 79% | 0.05 | 2.16 | 0.82 | 1.01 |
| 9 | 3.05 | F 75% | 1.40 | 2.60 | 0.77 | 1.59 |
| 10 | 3.33 | F 84% | 1.46 | 1.31 | 1.51 | 1.43 |
| 11 | 3.67 | F 70% | 0.03 | 1.49 | 0.96 | 0.83 |
| 12 | 3.90 | F 73% | −0.06 | 1.53 | 0.30 | 0.59 |
| 13 | 4.26 | F 80% | 0.61 | 1.30 | 0.66 | 0.86 |
| 14 | 5.28 | Sn 74% | 0.05 | 0.19 | −0.03 | 0.07 |
| 15 | 5.69 | F 89% | −4.14 | 0.39 | 0.14 | −1.20 |
| 16 | 5.95 | F 67% | 0.21 | 0.04 | −0.09 | 0.05 |
| 17 | 6.26 | F 91% | −1.13 | 0.42 | 0.14 | −0.19 |
| 18 | 7.44 | F 95% | −0.46 | 1.22 | 0.02 | 0.26 |
| 19 | 8.83 | F 97% | 0.72 | 0.55 | 0.28 | 0.51 |
| 20 | 9.10 | F 97% | 0.71 | 0.31 | 0.02 | 0.35 |
| 21 | 9.24 | F 96% | 0.38 | 0.35 | 0.41 | 0.38 |
| 22 | 9.48 | F 96% | 0.13 | 0.34 | 0.10 | 0.19 |
| 23 | 10.55 | F 90% | −0.44 | −0.06 | −0.19 | −0.23 |
| 24 | 11.23 | F 92% | −0.46 | 0.44 | 0.05 | 0.01 |
| 25 | 11.69 | F 75% | −0.14 | 0.27 | 0.09 | 0.07 |
| 26 | 13.87 | F 83% | 0.20 | 0.17 | 0.07 | 0.15 |
| 27 | 14.61 | F 88% | 0.38 | 0.11 | −0.02 | 0.16 |
| 28 | 14.72 | F 92% | 0.08 | 0.30 | 0.11 | 0.17 |
| 29 | 16.50 | F 62% | −0.05 | 0.22 | 0.17 | 0.11 |
| 30 | 17.64 | F 66% | 0.01 | 0.06 | −0.03 | 0.01 |
| 31 | 19.13 | F 65% | 0.24 | 0.08 | −0.02 | 0.10 |
| 32 | 22.46 | F 59% | 0.05 | 0.22 | 0.15 | 0.14 |
| 33 | 24.44 | F 58% | 0.26 | 0.21 | 0.04 | 0.17 |
| 34 | 28.81 | B 78% | 0.40 | 0.40 | 0.18 | 0.33 |
| 35 | 30.83 | B 78% | −0.08 | 0.02 | −0.01 | −0.02 |
| 36 | 31.52 | B 59% | 0.06 | 0.40 | 0.22 | 0.22 |
| 37 | 32.06 | B 80% | 0.00 | −0.07 | −0.05 | −0.04 |
| 38 | 32.41 | B 74% | −0.18 | 0.17 | 0.20 | 0.07 |
| 39 | 33.96 | B 82% | 0.01 | −0.21 | −0.03 | −0.07 |

Over the whole mesh, with the branches numbered by frequency at each wave vector:

| Branch | Range (THz) | Mean γ | Its standard deviation | Heat capacity at 300 K (k) | Mostly |
| --- | --- | --- | --- | --- | --- |
| 1 | 0.07i to 1.52 | 2.27 | 0.86 | 0.996 | Sn 64% |
| 2 | 0.19 to 1.71 | 2.45 | 0.69 | 0.996 | Sn 64% |
| 3 | 0.33 to 1.93 | 2.47 | 0.68 | 0.994 | Sn 65% |
| 4 | 1.69 to 2.13 | 1.91 | 0.71 | 0.992 | Sn 59% |
| 5 | 1.87 to 2.33 | 1.93 | 0.66 | 0.991 | Sn 51% |
| 6 | 2.08 to 2.53 | 1.57 | 0.36 | 0.989 | F 53% |
| 7 | 2.23 to 2.80 | 1.58 | 0.38 | 0.986 | F 62% |
| 8 | 2.69 to 3.17 | 1.28 | 0.37 | 0.982 | F 64% |
| 9 | 2.93 to 3.34 | 1.37 | 0.39 | 0.979 | F 79% |
| 10 | 3.18 to 3.76 | 1.25 | 0.43 | 0.975 | F 80% |
| 11 | 3.57 to 3.98 | 0.97 | 0.41 | 0.970 | F 79% |
| 12 | 3.91 to 4.56 | 0.71 | 0.22 | 0.963 | F 79% |
| 13 | 4.24 to 5.17 | 0.48 | 0.27 | 0.952 | F 75% |
| 14 | 5.26 to 5.52 | 0.03 | 0.06 | 0.941 | Sn 70% |
| 15 | 5.51 to 6.08 | 0.22 | 0.24 | 0.930 | F 79% |
| 16 | 5.98 to 6.72 | 0.18 | 0.46 | 0.917 | F 81% |
| 17 | 6.29 to 7.36 | 0.34 | 0.30 | 0.903 | F 90% |
| 18 | 7.26 to 8.50 | −0.19 | 0.21 | 0.876 | F 91% |
| 19 | 8.56 to 9.01 | 0.24 | 0.13 | 0.850 | F 95% |
| 20 | 8.92 to 9.19 | 0.29 | 0.08 | 0.842 | F 95% |
| 21 | 9.11 to 9.46 | 0.23 | 0.15 | 0.834 | F 92% |
| 22 | 9.36 to 9.82 | 0.28 | 0.07 | 0.825 | F 94% |
| 23 | 10.21 to 11.00 | −0.17 | 0.09 | 0.790 | F 92% |
| 24 | 11.26 to 11.71 | 0.08 | 0.03 | 0.758 | F 80% |
| 25 | 11.68 to 12.57 | 0.11 | 0.05 | 0.742 | F 84% |
| 26 | 13.50 to 13.91 | 0.14 | 0.02 | 0.682 | F 82% |
| 27 | 14.37 to 14.70 | 0.12 | 0.03 | 0.649 | F 89% |
| 28 | 14.70 to 15.06 | 0.13 | 0.02 | 0.639 | F 91% |
| 29 | 16.47 to 16.68 | 0.11 | 0.01 | 0.574 | F 63% |
| 30 | 17.61 to 17.84 | 0.02 | 0.01 | 0.533 | F 67% |
| 31 | 18.81 to 19.15 | 0.09 | 0.01 | 0.488 | F 67% |
| 32 | 22.34 to 22.62 | 0.12 | 0.01 | 0.376 | F 58% |
| 33 | 24.32 to 25.16 | 0.17 | 0.01 | 0.315 | F 58% |
| 34 | 28.77 to 29.80 | 0.31 | 0.03 | 0.206 | B 78% |
| 35 | 30.82 to 31.58 | 0.06 | 0.13 | 0.172 | B 74% |
| 36 | 31.47 to 32.12 | 0.19 | 0.10 | 0.164 | B 67% |
| 37 | 31.89 to 32.57 | −0.05 | 0.04 | 0.155 | B 79% |
| 38 | 32.44 to 34.09 | 0.06 | 0.05 | 0.142 | B 73% |
| 39 | 33.96 to 37.00 | −0.03 | 0.03 | 0.119 | B 80% |

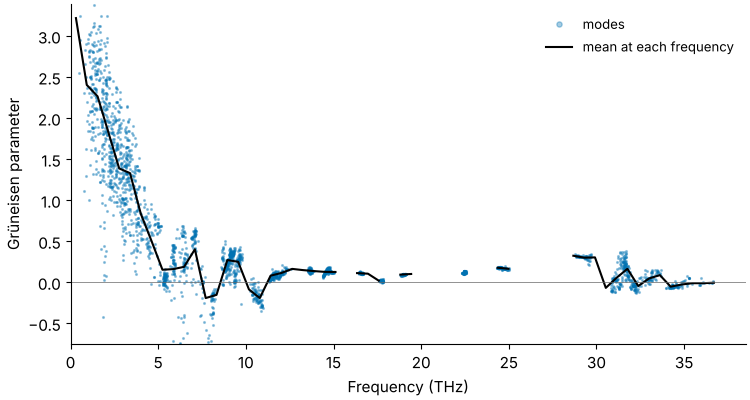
The volume Grüneisen parameters of 2,500 modes of S6 picked at random from the mesh, of which 21 lie outside the plot. A positive one softens as the crystal swells. Modes with a negative one hold 9.7% of the heat capacity at 300 K.

#### Expansion to first order

Warming at a fixed cell builds up a thermal pressure, positive in compression, whose slope with temperature is Σ c·γᵢ/V over the modes, where c is a mode's heat capacity. Letting the cell yield turns that into α = S·Σ c·γ/V. At 300 K, Cv = 2.1682 k per atom and V = 12.980 Å³ per atom, so Cv/V = 2.3062 MPa/K.

| Direction | γ, weighted by heat capacity | Thermal pressure's slope (MPa/K) | α (10⁻⁶/K) |
| --- | --- | --- | --- |
| xx | 0.564 | 1.300 | 33.69 |
| yy | 1.228 | 2.831 | 37.75 |
| zz | 0.547 | 1.261 | 12.79 |
| yz | 0.020 | 0.047 | −15.01 |
| xz | −0.102 | −0.236 | −40.73 |
| xy | −0.056 | −0.130 | 16.09 |

The first three add up to a volume coefficient of 84.2×10⁻⁶/K, and the shears are engineering strains. The tensor's principal values are 0.2, 30.5, 53.5×10⁻⁶/K. Zero-point motion alone swells the static cell by 0.77% in volume. The heat capacity at constant pressure adds T·V·α·C·α, which is 0.0490 k per atom at 300 K.

| T (K) | γ = αBV/Cv | α along a (10⁻⁶/K) | along b | along c | α volume | Volume over the static one (%) | Cp (J/(K mol of atoms)) |
| --- | --- | --- | --- | --- | --- | --- | --- |
| 30 | 1.683 | 14.83 | 11.46 | 2.59 | 33.12 | 0.803 | 2.767 |
| 40 | 1.540 | 19.98 | 16.74 | 3.30 | 44.85 | 0.843 | 4.102 |
| 50 | 1.424 | 23.61 | 20.85 | 3.81 | 53.35 | 0.892 | 5.282 |
| 75 | 1.203 | 28.59 | 27.48 | 4.54 | 65.81 | 1.043 | 7.736 |
| 100 | 1.049 | 30.73 | 31.29 | 4.86 | 72.14 | 1.216 | 9.741 |
| 125 | 0.942 | 31.78 | 33.73 | 5.02 | 75.86 | 1.401 | 11.432 |
| 150 | 0.865 | 32.37 | 35.39 | 5.11 | 78.30 | 1.594 | 12.873 |
| 200 | 0.763 | 33.03 | 37.45 | 5.25 | 81.29 | 1.994 | 15.191 |
| 250 | 0.699 | 33.43 | 38.65 | 5.39 | 83.06 | 2.405 | 16.989 |
| 300 | 0.656 | 33.69 | 39.42 | 5.52 | 84.24 | 2.824 | 18.434 |
| 350 | 0.624 | 33.88 | 39.94 | 5.65 | 85.07 | 3.247 | 19.615 |
| 400 | 0.600 | 34.02 | 40.32 | 5.77 | 85.69 | 3.674 | 20.586 |
| 450 | 0.583 | 34.12 | 40.60 | 5.88 | 86.16 | 4.104 | 21.389 |
| 500 | 0.569 | 34.19 | 40.81 | 5.97 | 86.53 | 4.536 | 22.059 |
| 600 | 0.550 | 34.30 | 41.10 | 6.10 | 87.05 | 5.404 | 23.099 |

Under 30 K the mesh is too coarse for the few modes that count. By 700 K the strain from warming has passed 1.7% in the mean or 3% in one direction, and a theory of first order gives no value.

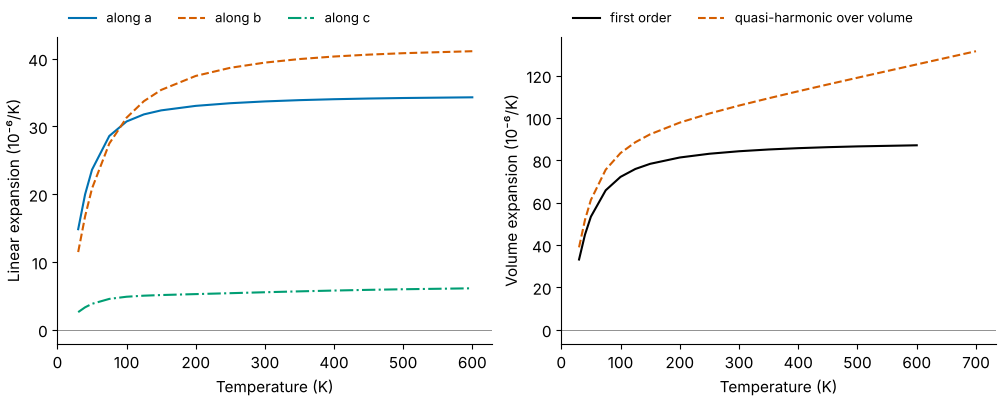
The coefficients of thermal expansion of S6, along the conventional cell's axes to first order (left) and of its volume (right). The first-order curves end before the strain from warming passes 1.7% in the mean or 3% in one direction. The quasi-harmonic curve ends where its least free energy leaves the volumes in the fit, or at 1,000 K.

#### The quasi-harmonic approximation over volume

At each of these volumes the cell's shape and the atoms were relaxed in the static potential, and the phonons were calculated again. Energies are in meV per atom, the static one being measured from the static minimum.

| Change (%) | Volume (Å³/atom) | Static energy | Static pressure (GPa) | Lowest mode (THz) | Mean (THz) | Phonons' free energy at 0 K | 300 K | 600 K | 900 K | In the fit |
| --- | --- | --- | --- | --- | --- | --- | --- | --- | --- | --- |
| −3.5 | 12.526 | 1.01 | 0.760 | 0.07i | 12.242 | 75.94 | 38.97 | −56.60 | −187.58 | yes |
| −2.0 | 12.721 | 0.31 | 0.400 | 0.06i | 12.204 | 75.71 | 38.17 | −58.13 | −189.85 | yes |
| −1.0 | 12.850 | 0.08 | 0.189 | 0.03i | 12.181 | 75.56 | 37.68 | −59.08 | −191.26 | yes |
| 0.0 | 12.980 | 0.00 | 0.000 | 0.09i | 12.162 | 75.45 | 37.27 | −59.84 | −192.39 | yes |
| 1.0 | 13.110 | 0.07 | −0.172 | 0.10i | 12.144 | 75.33 | 36.82 | −60.70 | −193.67 | yes |
| 2.0 | 13.240 | 0.27 | −0.328 | 0.13i | 12.128 | 75.24 | 36.47 | −61.39 | −194.69 | yes |
| 3.5 | 13.434 | 0.80 | −0.537 | 0.13i | 12.104 | 75.09 | 35.85 | −62.58 | −196.46 | yes |
| 5.0 | 13.629 | 1.56 | −0.706 | 0.20i | 12.079 | 74.93 | 35.11 | −64.01 | −198.59 | yes |
| 7.0 | 13.889 | 2.85 | −0.879 | 0.18i | 12.052 | 74.76 | 34.28 | −65.62 | −201.00 | yes |
| 9.5 | 14.213 | 4.81 | −1.055 | 0.16i | 12.029 | 74.62 | 33.59 | −66.98 | −203.01 | yes |

Modes that are imaginary or under 0.1 THz are left out of the sums, and take their entropy with them. So the fit uses the longest run of volumes round the static one in which a real lowest mode keeps a third of its frequency, the share that is left out changes by under 0.05%, the cell relaxed, and the results lie on smooth curves.

The static energy is fitted by a third-order Birch–Murnaghan curve, which gives the calculated pressures within 0.01 GPa, and the phonons' free energy by a parabola, which misses it at 300 K by at most 0.119 meV per atom. Their sum F is least at the equilibrium volume. There B = V·∂²F/∂V², α = (∂s/∂V)/B with s the entropy, and Cp = Cv + T·V·B·α².

| T (K) | Volume (Å³/atom) | B (GPa) | α volume (10⁻⁶/K) | The same to first order | Cp (J/(K mol of atoms)) |
| --- | --- | --- | --- | --- | --- |
| 0 | 13.0856 | 17.7 | 0.0 | 0.0 | 0.000 |
| 50 | 13.1050 | 17.4 | 61.3 | 53.4 | 5.332 |
| 75 | 13.1278 | 17.2 | 75.5 | 65.8 | 7.775 |
| 100 | 13.1539 | 16.9 | 83.4 | 72.1 | 9.772 |
| 125 | 13.1822 | 16.6 | 88.5 | 75.9 | 11.459 |
| 150 | 13.2122 | 16.3 | 92.2 | 78.3 | 12.896 |
| 200 | 13.2750 | 15.8 | 97.8 | 81.3 | 15.208 |
| 250 | 13.3417 | 15.2 | 102.1 | 83.1 | 17.004 |
| 300 | 13.4113 | 14.7 | 105.8 | 84.2 | 18.450 |
| 350 | 13.4834 | 14.1 | 109.3 | 85.1 | 19.632 |
| 400 | 13.5585 | 13.6 | 112.6 | 85.7 | 20.606 |
| 450 | 13.6361 | 13.0 | 115.8 | 86.2 | 21.415 |
| 500 | 13.7163 | 12.5 | 119.0 | 86.5 | 22.090 |
| 600 | 13.8846 | 11.5 | 125.2 | 87.0 | 23.146 |
| 700 | 14.0643 | 10.5 | 131.5 | none | 23.929 |

By 800 K the least free energy has left the volumes in the fit, and no value is given.

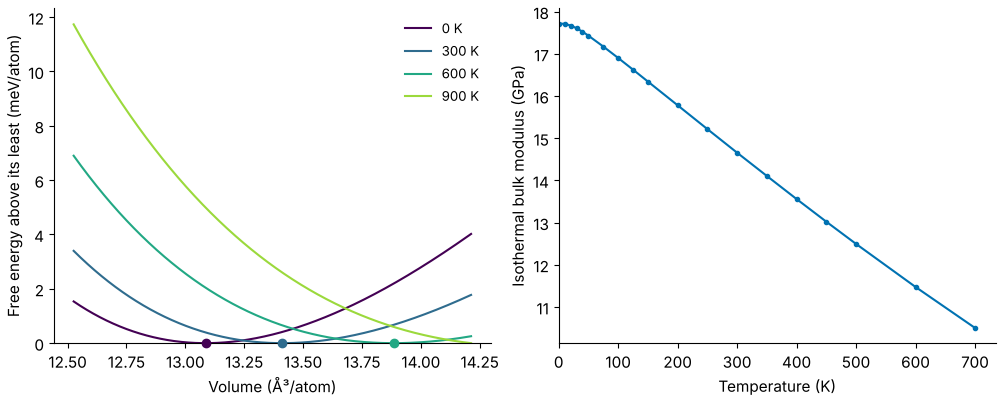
The fitted quasi-harmonic free energy of S6 against volume, each curve measured from its own lowest value, with a dot on each minimum that lies inside the range (left). The bulk modulus is the curvature at the minimum (right).

#### Error bars

The first-order calculation was repeated with a supercell of 1326 atoms, a mesh of 10×8×8 and strains of ±1.0%. Its lowest mode is 0.29i THz. At 300 K the two runs give the following.

| Run | α along a (10⁻⁶/K) | along b | along c | α volume | γ = αBV/Cv | Static B (GPa) | Cp (J/(K mol of atoms)) | Entropy (J/(K mol of atoms)) |
| --- | --- | --- | --- | --- | --- | --- | --- | --- |
| Main | 33.69 | 39.42 | 5.52 | 84.24 | 0.66 | 17.95 | 18.43 | 23.64 |
| Repeated | 28.34 | 41.54 | 16.68 | 94.40 | 0.74 | 18.10 | 18.50 | 23.61 |

The fit over volume was repeated without an outer volume.

| Fit | B (GPa) | α volume (10⁻⁶/K) |
| --- | --- | --- |
| All volumes | 14.66 | 105.81 |
| Without the smallest | 14.48 | 106.63 |
| Without the largest | 13.71 | 117.70 |

The potential was tested against r²SCAN+rVV10 in a cell of 26 atoms of S6, at rest and with every atom moved at random by about 0.06 Å along each axis, one way and then the opposite way. The part of the forces that changes sign is harmonic, and the part that keeps its sign is anharmonic.

| Part | DFT's rms force (eV/Å) | The potential's over DFT's, by least squares | Rms miss |
| --- | --- | --- | --- |
| Harmonic | 1.7196 | 1.05 | 5% |
| Anharmonic | 0.8600 | 1.06 | 6% |

Scaling each set of constants to match DFT gives a further row. The expansion goes as the cubic constants over the square of the harmonic ones, γ as their plain ratio, B as the harmonic ones, and the entropy as −1.5R times their logarithm.

| Value | Source | Arithmetic | Change |
| --- | --- | --- | --- |
| Volume expansion, first order (10⁻⁶/K) | supercell, mesh and strain | 94.40 − 84.24 | 10.16 |
| Volume expansion, first order (10⁻⁶/K) | the two theories | 105.81 − 84.24 | 21.57 |
| Volume expansion, first order (10⁻⁶/K) | the potential against DFT | 84.24 × (1.05²/1.06 − 1) | 3.38 |
| Volume expansion, quasi-harmonic over volume (10⁻⁶/K) | the two theories | 84.24 − 105.81 | −21.57 |
| Volume expansion, quasi-harmonic over volume (10⁻⁶/K) | the fit's range | 117.70 − 105.81 | 11.89 |
| Volume expansion, quasi-harmonic over volume (10⁻⁶/K) | the potential against DFT | 105.81 × (1.05²/1.06 − 1) | 4.24 |
| Grüneisen parameter, αBV/Cv | supercell, mesh and strain | 0.74 − 0.66 | 0.08 |
| Grüneisen parameter, αBV/Cv | the two theories | 21.57 × 0.0078, which is BV/Cv in 10⁶ K | 0.17 |
| Grüneisen parameter, αBV/Cv | the potential against DFT | 0.66 × (1.05/1.06 − 1) | −0.01 |
| Cp (J/(K mol of atoms)) | supercell, mesh and strain | 18.50 − 18.43 | 0.07 |
| Cp (J/(K mol of atoms)) | the expansion's bar | 2 × 24.08/84.24 × 0.41, which is Cp − Cv | 0.23 |
| Vibrational entropy (J/(K mol of atoms)) | supercell, mesh and strain | 23.61 − 23.64 | −0.03 |
| Vibrational entropy (J/(K mol of atoms)) | the potential against DFT | 1.5R × ln 1.05 | 0.61 |
| Static bulk modulus (GPa) | supercell, mesh and strain | 18.10 − 17.95 | 0.15 |
| Static bulk modulus (GPa) | the potential against DFT | 17.95 × (1/1.05 − 1) | −0.85 |
| Bulk modulus, quasi-harmonic over volume (GPa) | the fit's range | 13.71 − 14.66 | −0.95 |
| Bulk modulus, quasi-harmonic over volume (GPa) | the potential against DFT | 14.66 × (1/1.05 − 1) | −0.70 |

A value's bar is the root of the sum of the squares of its changes, and at least one in the last place that is printed.

### The polymorph's values

| At 300 K | Value | Error bar | The bar covers |
| --- | --- | --- | --- |
| Volume expansion, first order (10⁻⁶/K) | 84.2 | ±24.1 | supercell, mesh and strain; the two theories; the potential against DFT |
| Volume expansion, quasi-harmonic over volume (10⁻⁶/K) | 105.8 | ±25.0 | the two theories; the fit's range; the potential against DFT |
| Grüneisen parameter, αBV/Cv | 0.66 | ±0.19 | supercell, mesh and strain; the two theories; the potential against DFT |
| Cp (J/(K mol of atoms)) | 18.43 | ±0.24 | supercell, mesh and strain; the expansion's bar |
| Vibrational entropy (J/(K mol of atoms)) | 23.64 | ±0.61 | supercell, mesh and strain; the potential against DFT |
| Static bulk modulus (GPa) | 17.9 | ±0.9 | supercell, mesh and strain; the potential against DFT |
| Bulk modulus, quasi-harmonic over volume (GPa) | 14.7 | ±1.2 | the fit's range; the potential against DFT |
| Cp (J/(g K)) | 0.561 | ±0.007 | supercell, mesh and strain; the expansion's bar |
| Debye temperature of the hot limit, from the mean square frequency (K) | 988 | not calculated | nothing |

The linear expansion of S6 at 300 K, to first order and in 10⁻⁶/K, is:

| Run | Along a | Along b | Along c | Least principal value | Middle | Greatest |
| --- | --- | --- | --- | --- | --- | --- |
| Main | 33.7 | 39.4 | 5.5 | 0.2 | 30.5 | 53.5 |
| Repeated with other settings | 28.3 | 41.5 | 16.7 | 13.2 | 20.9 | 60.3 |

As a test, six supercells were drawn from the harmonic phonons' own distribution of displacements, with zero-point motion. This is the rms force that the harmonic constants miss in them, as a share of the whole, at the first of 100, 300 and 600 K where it passes 40%. The test's supercell is smaller than the phonons', and has harmonic constants of its own. A large share need not shift an element's mean frequency much.

| T (K) | All atoms of S6 | B | O | F | Sn |
| --- | --- | --- | --- | --- | --- |
| 300 | 31% | 25% | 26% | 35% | 44% |
| 600 | 44% | 30% | 39% | 51% | 52% |

No bar covers anharmonicity beyond the quasi-harmonic level or the functional's error. The test against DFT enters only as overall ratios of the forces in a fixed cell, and strains nothing, so the potential's error can be far over these bars, most of all in the bulk modulus. With the force constants interpolated between the supercell's own wave vectors, S6 has imaginary modes down to 0.11i THz, which are left out of any sum that meets them. At q = (−1/25, 1/25, 1/25) in the conventional cell's reciprocal axes, interpolation gives 0.11i THz, and a supercell that holds that wave vector gives 0.21 THz. So that mode is an artefact of the interpolation. In S6 44% of the rms force at 600 K isn't harmonic, so its values at that temperature and above are rough. For Sn in S6 44% of the rms force isn't harmonic at 300 K, so that element's motion is rough from there. No separate long-range electric term is added to the phonons, so the splitting of longitudinal from transverse optical modes is missing at Γ and rough near it. Values above room temperature assume that the phase survives.

The route over volume fits a parabola to the phonons' free energy and entropy. On the same volumes, other polynomials give:

| T (K) | Fit | Volume expansion (10⁻⁶/K) | Bulk modulus (GPa) |
| --- | --- | --- | --- |
| 600 | Parabola, as above | 125.2 | 11.5 |
| 600 | Cubic | 106.1 | 13.4 |
| 600 | Quartic | 57.2 | 25.8 |

So these quasi-harmonic values hang on the fit's order, which no bar covers. The higher orders also follow the noise more, so they don't replace the parabola's.

## Thermal conductivity of the lattice of polymorph S6

The phonons here are calculated in the learned interatomic potential that was used for the structure search.

Phonons carry heat in two ways. Each mode travels as a particle until it is scattered, which gives κ = Σ c·v·v·τ/V from its heat capacity c, group velocity v and lifetime τ. Where branches lie closer together than their widths, heat also passes between them like a wave. That second part, the coherence, comes from the terms of the Green–Kubo formula that join two different branches at one wave vector, each weighted by a Lorentzian of their difference in frequency with the sum of their widths. It is negligible in simple crystals, but its share grows with temperature, and it can dominate in large or soft cells. Both need the modes' widths, and so the cubic part of the energy.

### Polymorph S6

The structure (13 atoms in the primitive cell) is at rest in the potential, and its harmonic constants come from a supercell of 2535 atoms.

#### How anharmonic it is

Six supercells were drawn at each temperature from the harmonic phonons' own distribution of displacements, with zero-point motion and without modes under 0.3 THz. The measure is the rms of the force that the harmonic constants miss, over the rms of the whole force. The test's supercell is smaller than the phonons', and has harmonic constants of its own. Perturbation theory is taken here to be rough where that passes 0.4.

| T (K) | All atoms | B | O | F | Sn |
| --- | --- | --- | --- | --- | --- |
| 100 | 0.244 | 0.235 | 0.196 | 0.267 | 0.272 |
| 300 | 0.309 | 0.246 | 0.265 | 0.350 | 0.443 |
| 600 | 0.437 | 0.305 | 0.391 | 0.509 | 0.523 |

#### Third-order force constants

Each atom of the primitive cell was moved by ±0.03 Å along each axis, together with each atom within 5.28 Å of it, in a supercell of 130 atoms. That took 22,212 supercells. From the force F on a third atom, Φ = −[F(+,+) − F(+,−) − F(−,+) + F(−,−)]/(4h²), where h is the step. The constants were kept for the 14,683 ordered sets of three atoms, the first in the primitive cell, that all lie within that range of one another. They should not depend on the order of the three, and averaging over the orders changed them by 0.52%. They should also sum to zero over any one atom, since moving the whole crystal costs nothing. The cut-off breaks that rule slightly, and restoring it changed them by 0.52%.

#### Widths

A mode decays into two others, or merges with one, at a rate given by the golden rule, and its width is that rate over 2π. The sum runs over a mesh of 640 wave vectors, of which 324 are distinct, with tetrahedra for the conservation of energy. Natural isotopes add a width that doesn't depend on temperature. Widths here are full widths in THz, and a lifetime is τ = 1/(2π × width). These are the optical modes at Γ. The rule fails for a mode that is wider than its frequency, and overstates the isotopes' width in a flat branch. No separate long-range electric term is added to the phonons, so the splitting of longitudinal from transverse optical modes is missing at Γ and rough near it.

| Mode | THz | Width at 100 K | 300 K | 600 K | From isotopes | Lifetime at 300 K (ps) |
| --- | --- | --- | --- | --- | --- | --- |
| 4 | 1.90 | 0.0353 | 0.1314 | 0.2714 | 0.0010 | 1.20 |
| 5 | 2.02 | 0.0385 | 0.1316 | 0.2684 | 0.0015 | 1.20 |
| 6 | 2.14 | 0.0464 | 0.1708 | 0.3518 | 0.0004 | 0.929 |
| 7 | 2.22 | 0.0287 | 0.1075 | 0.2218 | 0.0005 | 1.47 |
| 8 | 2.92 | 0.0581 | 0.2029 | 0.4160 | 0.0002 | 0.784 |
| 9 | 3.05 | 0.0554 | 0.1908 | 0.3898 | 0.0002 | 0.833 |
| 10 | 3.33 | 0.1000 | 0.3138 | 0.6333 | 0.0000 | 0.507 |
| 11 | 3.67 | 0.0851 | 0.2673 | 0.5390 | 0.0002 | 0.595 |
| 12 | 3.90 | 0.1001 | 0.3414 | 0.6954 | 0.0000 | 0.466 |
| 13 | 4.26 | 0.1296 | 0.3947 | 0.7933 | 0.0001 | 0.403 |
| 14 | 5.28 | 0.0765 | 0.2453 | 0.4979 | 0.0079 | 0.628 |
| 15 | 5.69 | 0.3148 | 1.0777 | 2.1927 | 0.0000 | 0.148 |
| 16 | 5.95 | 0.1119 | 0.3385 | 0.6814 | 0.0012 | 0.468 |
| 17 | 6.26 | 0.1729 | 0.5399 | 1.0886 | 0.0000 | 0.295 |
| 18 | 7.44 | 0.1774 | 0.5252 | 1.0577 | 0.0000 | 0.303 |
| 19 | 8.83 | 0.1841 | 0.6147 | 1.2567 | 0.0000 | 0.259 |
| 20 | 9.10 | 0.1772 | 0.5558 | 1.1346 | 0.0003 | 0.286 |
| 21 | 9.24 | 0.0414 | 0.1295 | 0.2720 | 0.0002 | 1.23 |
| 22 | 9.48 | 0.1009 | 0.2840 | 0.5719 | 0.0001 | 0.560 |
| 23 | 10.55 | 0.5046 | 1.2511 | 2.4482 | 0.0002 | 0.127 |
| 24 | 11.23 | 0.4969 | 1.1883 | 2.3104 | 0.0000 | 0.134 |
| 25 | 11.69 | 0.0971 | 0.2760 | 0.5553 | 0.0005 | 0.576 |
| 26 | 13.87 | 0.1201 | 0.2730 | 0.5378 | 0.0004 | 0.582 |
| 27 | 14.61 | 0.0794 | 0.1783 | 0.3457 | 0.0072 | 0.858 |
| 28 | 14.72 | 0.0405 | 0.1115 | 0.2391 | 0.0071 | 1.34 |
| 29 | 16.50 | 0.0694 | 0.1899 | 0.3936 | 0.0155 | 0.775 |
| 30 | 17.64 | 0.0274 | 0.0644 | 0.1358 | 0.0692 | 1.19 |
| 31 | 19.13 | 0.0649 | 0.1388 | 0.2706 | 0.0062 | 1.10 |
| 32 | 22.46 | 0.0643 | 0.2683 | 0.6562 | 0.0373 | 0.521 |
| 33 | 24.44 | 0.0419 | 0.1000 | 0.1992 | 0.1310 | 0.689 |
| 34 | 28.81 | 0.1251 | 0.3257 | 0.6558 | 0.3804 | 0.225 |
| 35 | 30.83 | 0.1631 | 0.5439 | 1.1288 | 0.3836 | 0.172 |
| 36 | 31.52 | 1.0216 | 1.4926 | 2.5003 | 0.7559 | 0.0708 |
| 37 | 32.06 | 0.2756 | 0.7466 | 1.4822 | 0.9700 | 0.0927 |
| 38 | 32.41 | 0.1858 | 0.4653 | 0.9058 | 0.3199 | 0.203 |
| 39 | 33.96 | 0.3894 | 0.8489 | 1.5852 | 0.0066 | 0.186 |

Over the whole mesh at 300 K, with the branches numbered by frequency and the means weighted by heat capacity:

| Branch | Mean THz | Heat capacity (kJ/(m³ K)) | Mean speed (km/s) | Mean width (THz) | Particle conductivity (mW/(m K)) |
| --- | --- | --- | --- | --- | --- |
| 1 | 1.09 | 81.5 | 0.949 | 0.0621 | 124.4 |
| 2 | 1.30 | 81.4 | 1.004 | 0.0639 | 145.7 |
| 3 | 1.61 | 81.2 | 0.957 | 0.0795 | 143.4 |
| 4 | 1.92 | 81.2 | 0.499 | 0.1142 | 12.0 |
| 5 | 2.09 | 81.1 | 0.457 | 0.1168 | 10.0 |
| 6 | 2.32 | 80.9 | 0.460 | 0.1322 | 8.5 |
| 7 | 2.59 | 80.7 | 0.580 | 0.1809 | 11.9 |
| 8 | 2.93 | 80.3 | 0.518 | 0.1985 | 7.2 |
| 9 | 3.15 | 80.1 | 0.381 | 0.2215 | 3.8 |
| 10 | 3.43 | 79.8 | 0.543 | 0.2332 | 6.5 |
| 11 | 3.77 | 79.4 | 0.439 | 0.2988 | 3.5 |
| 12 | 4.22 | 78.8 | 0.730 | 0.3555 | 8.6 |
| 13 | 4.80 | 77.9 | 0.953 | 0.3523 | 14.4 |
| 14 | 5.37 | 77.0 | 0.292 | 0.2725 | 1.5 |
| 15 | 5.86 | 76.1 | 0.436 | 0.3738 | 2.6 |
| 16 | 6.39 | 75.1 | 0.739 | 0.4143 | 6.5 |
| 17 | 6.96 | 73.9 | 0.802 | 0.4356 | 8.7 |
| 18 | 7.93 | 71.7 | 1.057 | 0.7627 | 10.3 |
| 19 | 8.80 | 69.5 | 0.395 | 0.4480 | 2.2 |
| 20 | 9.06 | 68.9 | 0.329 | 0.2712 | 1.9 |
| 21 | 9.30 | 68.3 | 0.363 | 0.3871 | 1.9 |
| 22 | 9.60 | 67.5 | 0.456 | 0.2739 | 3.2 |
| 23 | 10.63 | 64.6 | 1.013 | 1.0447 | 4.1 |
| 24 | 11.54 | 62.1 | 0.483 | 0.4843 | 2.0 |
| 25 | 12.01 | 60.7 | 0.921 | 0.4988 | 7.0 |
| 26 | 13.66 | 55.8 | 0.299 | 0.2650 | 1.2 |
| 27 | 14.54 | 53.1 | 0.257 | 0.1629 | 1.3 |
| 28 | 14.81 | 52.3 | 0.315 | 0.1414 | 2.4 |
| 29 | 16.57 | 47.0 | 0.179 | 0.2267 | 0.4 |
| 30 | 17.72 | 43.6 | 0.233 | 0.1137 | 1.4 |
| 31 | 18.99 | 39.9 | 0.266 | 0.1805 | 1.0 |
| 32 | 22.46 | 30.7 | 0.218 | 0.2386 | 0.4 |
| 33 | 24.59 | 25.8 | 0.614 | 0.1533 | 6.4 |
| 34 | 29.28 | 16.9 | 0.865 | 1.5210 | 0.6 |
| 35 | 31.19 | 14.1 | 0.661 | 1.7363 | 0.3 |
| 36 | 31.67 | 13.4 | 0.562 | 1.9719 | 0.2 |
| 37 | 32.20 | 12.7 | 0.607 | 1.8467 | 0.2 |
| 38 | 33.08 | 11.6 | 1.405 | 1.4651 | 1.7 |
| 39 | 34.82 | 9.7 | 2.427 | 1.3459 | 4.0 |

The heat capacity comes to 2.31 MJ/(m³ K), and the last column to 0.573 W/(m K). The mean mode moves at 0.59 km/s and has a width of 0.34 THz, against a mean spacing between branches of 37.00/39 = 0.95 THz. Weighted by the particle conductivity, the median speed is 1.63 km/s, the median lifetime 3.1 ps and the median mean free path 4.7 nm.

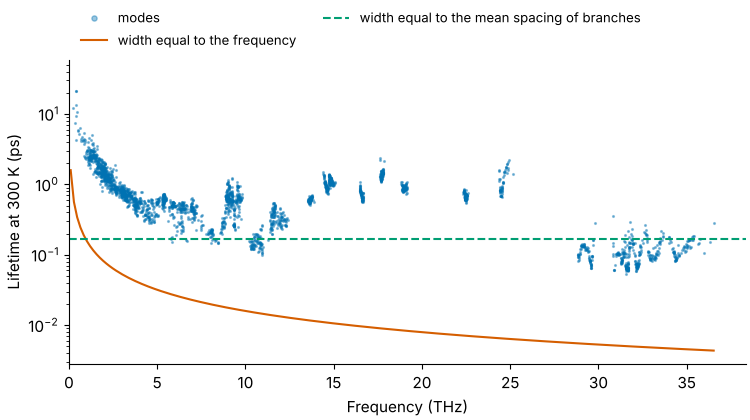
The lifetimes at 300 K of 2,500 modes of S6, picked at random from the mesh's distinct wave vectors. Modes below the dashed line overlap their neighbours, as do some above it where branches crowd. Below the solid line a mode would hardly oscillate, and none of those drawn lies there.

#### The conductivity

Conductivities are in W/(m K). x, y and z are the Cartesian axes in which the conventional cell's unit vectors are a = (1.000, 0.000, 0.000), b = (0.107, 0.994, 0.000), c = (0.331, 0.441, 0.834).

| T (K) | xx | yy | zz | yz | xz | xy | Mean as particles | Mean between branches | Mean in total | Width ÷ frequency, capped at 100%, mean by heat capacity |
| --- | --- | --- | --- | --- | --- | --- | --- | --- | --- | --- |
| 50 | 3.732 | 4.670 | 2.828 | 0.564 | 0.410 | 0.097 | 3.718 | 0.025 | 3.743 | 0.8% |
| 100 | 1.835 | 2.129 | 1.280 | 0.227 | 0.171 | 0.028 | 1.664 | 0.084 | 1.748 | 1.9% |
| 150 | 1.351 | 1.480 | 0.907 | 0.133 | 0.110 | 0.015 | 1.103 | 0.143 | 1.246 | 2.8% |
| 200 | 1.137 | 1.194 | 0.752 | 0.088 | 0.084 | 0.009 | 0.835 | 0.193 | 1.028 | 3.7% |
| 300 | 0.949 | 0.950 | 0.634 | 0.046 | 0.064 | 0.000 | 0.573 | 0.271 | 0.844 | 5.2% |
| 400 | 0.870 | 0.853 | 0.601 | 0.027 | 0.058 | −0.007 | 0.444 | 0.331 | 0.775 | 6.6% |
| 500 | 0.829 | 0.807 | 0.595 | 0.015 | 0.056 | −0.011 | 0.365 | 0.379 | 0.744 | 8.0% |
| 600 | 0.804 | 0.783 | 0.600 | 0.007 | 0.056 | −0.015 | 0.311 | 0.418 | 0.729 | 9.4% |
| 750 | 0.784 | 0.766 | 0.616 | −0.002 | 0.056 | −0.019 | 0.255 | 0.467 | 0.722 | 11.5% |
| 900 | 0.775 | 0.761 | 0.637 | −0.009 | 0.056 | −0.021 | 0.216 | 0.509 | 0.725 | 13.7% |

At 300 K the principal values are 0.615, 0.949 and 0.968, and the terms between branches give 32% of the mean. From 300 to 600 K the mean goes as T to the power −0.21, where particles with a classical heat capacity would give −1. The value at 50 K hangs on few modes, and is the least sure.

With the heat capacity C, the mean conductivity gives the diffusivity κ/C, which sets how fast a change of temperature spreads, and the effusivity √(κC), which sets how much heat a surface takes up.

| T (K) | κ (W/(m K)) | C (MJ/(m³ K)) | Diffusivity (mm²/s) | Effusivity (W √s/(m² K)) |
| --- | --- | --- | --- | --- |
| 100 | 1.75 | 1.23 | 1.42 | 1470 |
| 300 | 0.844 | 2.31 | 0.366 | 1400 |
| 600 | 0.729 | 2.84 | 0.256 | 1440 |

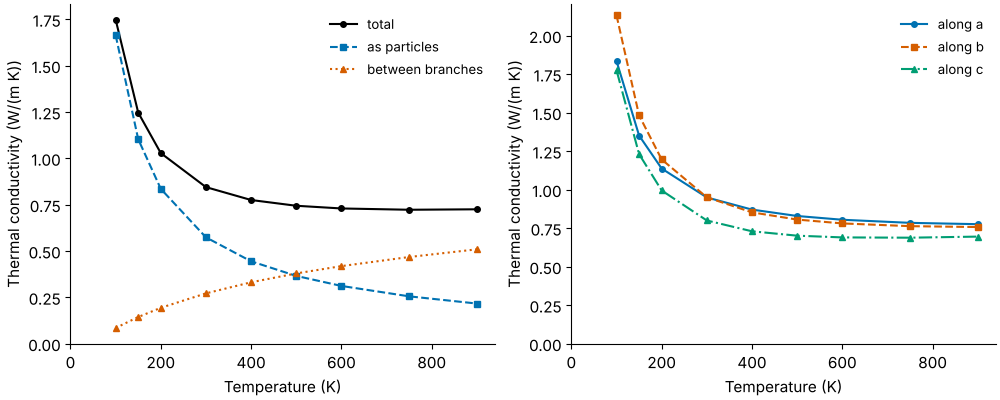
The lattice's thermal conductivity of S6, from the first run (on a mesh, with Lorentzian lines), as the mean over directions with its two parts (left), and in total along the conventional cell's axes (right).

#### Which phonons carry it

| Frequency (THz) | Particle conductivity at 300 K (mW/(m K)) |
| --- | --- |
| 0.00 to 1.85 | 416.9 |
| 1.85 to 3.70 | 57.1 |
| 3.70 to 5.56 | 27.3 |
| 5.56 to 7.41 | 18.0 |
| 7.41 to 9.26 | 14.9 |
| 9.26 to 11.11 | 8.6 |
| 11.11 to 12.96 | 9.0 |
| 12.96 to 14.81 | 3.4 |
| 14.81 to 16.67 | 1.8 |
| 16.67 to 18.52 | 1.4 |
| 18.52 to 20.37 | 1.0 |
| 20.37 to 22.22 | 0.0 |
| 22.22 to 24.07 | 0.4 |
| 24.07 to 25.92 | 6.4 |
| 25.92 to 27.78 | 0.0 |
| 27.78 to 29.63 | 0.6 |
| 29.63 to 31.48 | 0.3 |
| 31.48 to 33.33 | 1.4 |
| 33.33 to 35.18 | 2.6 |
| 35.18 to 37.03 | 2.1 |

| Mean free path up to (nm) | Share of the particle conductivity |
| --- | --- |
| 0.12 | 0.5% |
| 0.24 | 3.3% |
| 0.48 | 11.9% |
| 0.96 | 22.6% |
| 1.9 | 32.1% |
| 3.9 | 44.8% |
| 7.7 | 61.8% |
| 15 | 77.7% |
| 31 | 85.9% |

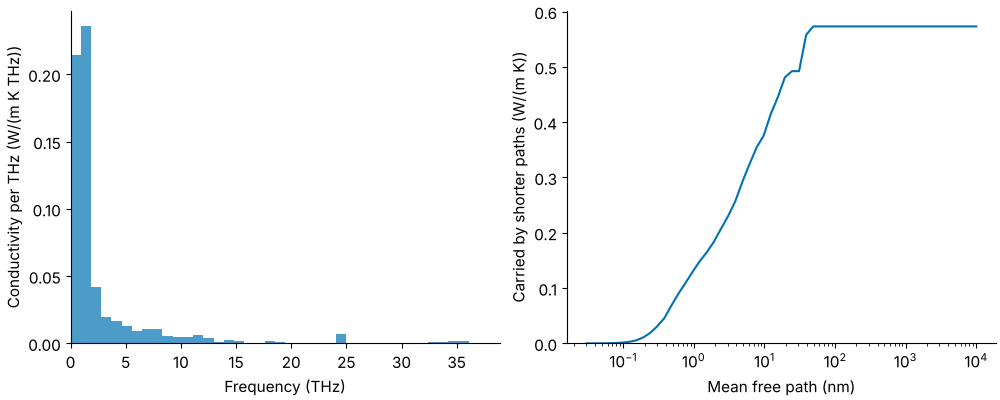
Which phonons of S6 carry the particle part of the conductivity at 300 K, by frequency (left) and accumulated over mean free path (right). Half of it comes from under 1.2 THz, and half from paths shorter than 4.7 nm.

Walls a distance L apart add a rate of about v/L to each mode. This is the mean conductivity with them, taking the terms between branches as unchanged, beside that of an isotopically pure crystal.

| T (K) | Large crystal | L = 10 nm | L = 30 nm | L = 100 nm | L = 1,000 nm | No isotopes |
| --- | --- | --- | --- | --- | --- | --- |
| 100 | 1.75 | 0.730 | 1.05 | 1.38 | 1.69 | 1.76 |
| 300 | 0.844 | 0.639 | 0.731 | 0.797 | 0.839 | 0.857 |
| 600 | 0.729 | 0.657 | 0.694 | 0.716 | 0.728 | 0.740 |

#### Convergence

At 300 K, as means over directions in W/(m K):

| Run | Wave vectors | Range of the constants (Å) | As particles | Between branches | Total |
| --- | --- | --- | --- | --- | --- |
| Main | 640 | 5.28 | 0.573 | 0.271 | 0.844 |
| Coarser mesh | 252 | 5.28 | 0.538 | 0.268 | 0.805 |
| Coarser mesh and shorter range | 252 | 4.33 | 0.458 | 0.276 | 0.734 |

The bar below also uses the test against r²SCAN+rVV10 that was made for the thermal expansion, in which the potential's harmonic forces were 1.05 times DFT's, and its anharmonic ones 1.06 times.

The runs' differences give an error bar on the mean at 300 K. Where the finer mesh gives more, what a mesh misses is taken to go as its spacing. The particle part goes as the harmonic constants to the power 3.5, over the square of the cubic ones, and the coherence roughly as the root of the harmonic ones. Scaling each set to match DFT's forces gives the last two rows.

| Source | Arithmetic | Change (W/(m K)) |
| --- | --- | --- |
| Mesh, carried on to an endless one | (0.844 − 0.805)/(∛(640/252) − 1) | 0.107 |
| Range of the constants | 0.734 − 0.805 | −0.071 |
| The potential against DFT, in the particle part | 0.573 × (1.06²/1.05^3.5 − 1) | −0.030 |
| The potential against DFT, in the coherence | 0.271 × (1/√1.05 − 1) | −0.007 |

The root of the sum of their squares is 0.132 W/(m K).

A finite mesh misses the longest sound waves, and relaxation times treat collisions that keep the crystal momentum as if they resisted the flow. Both tend to make the value too low, and leaving out four-phonon scattering and defects makes it too high.

### The polymorph's values

At 300 K the mean is 0.84 ± 0.13 W/(m K). That bar is the mean's alone, and covers the mesh and the range of the third-order constants, and the potential's difference from DFT. It doesn't cover the harmonic supercell's size, four-phonon scattering, the shift of frequencies with temperature or defects, which may matter more.

At 300 K S6 conducts 0.949, 0.950 and 0.799 W/(m K) along its conventional axes a, b and c. Half of its particle part comes from mean free paths under 4.7 nm, and grains of 30 nm would bring the mean down to 0.731 W/(m K).

The formula for the coherence counts beating within one layer, chain or molecular unit as flow, even where no force joins that unit to the next. So it can overstate the conductivity across weak bonds, and with it the mean, which the bar doesn't cover. With the force constants interpolated between the supercell's own wave vectors, S6 has imaginary modes down to 0.11i THz, which are left out of any sum that meets them. At q = (−1/25, 1/25, 1/25) in the conventional cell's reciprocal axes, interpolation gives 0.11i THz, and a supercell that holds that wave vector gives 0.21 THz. So that mode is an artefact of the interpolation. In S6 44% of the rms force at 600 K isn't harmonic, so its values at that temperature and above are rough. For Sn in S6 44% of the rms force isn't harmonic at 300 K, so that element's motion is rough from there. No separate long-range electric term is added to the phonons, so the splitting of longitudinal from transverse optical modes is missing at Γ and rough near it. The values are for a perfect crystal, and assume that the phase survives at each temperature.

The terms between branches here have Lorentzian lines, which overstate the pairs of modes that lie far apart in frequency. A rough test took the modes as damped oscillators instead, with 16 wave vectors, a small supercell and the widths found before. At 300 K it lowers the mean conductivity of S6 by 7%, or 9% in the worst direction. So the values with Lorentzians are probably too high by about that much, which their bars don't cover.

Further known sources of error: the Lorentzian lines, which overstate the terms between branches.

## Powder patterns and thermal motion of polymorph S6

DFT here is VASP in r²SCAN+rVV10.

The phonons here are calculated in the learned interatomic potential that was used for the structure search.

A powder pattern is how a laboratory would recognise the phase. The lines' places follow from the cell by Bragg's law, λ = 2d sin θ, and their strengths from the structure factor F = Σ f·exp(−2π² g·U·g)·exp(2πi g·r), summed over the atoms. Here g is the reciprocal vector of length 1/d, r an atom's place, U its tensor of mean square displacements, and f its scattering strength. For X-rays f starts at the atomic number and falls with sin θ/λ, and for neutrons it's a fixed length, which doesn't grow with the atomic number. Both come from standard tables for neutral, natural atoms. The wavelength is set to λ = 1.5406 Å (copper Kα₁) throughout.

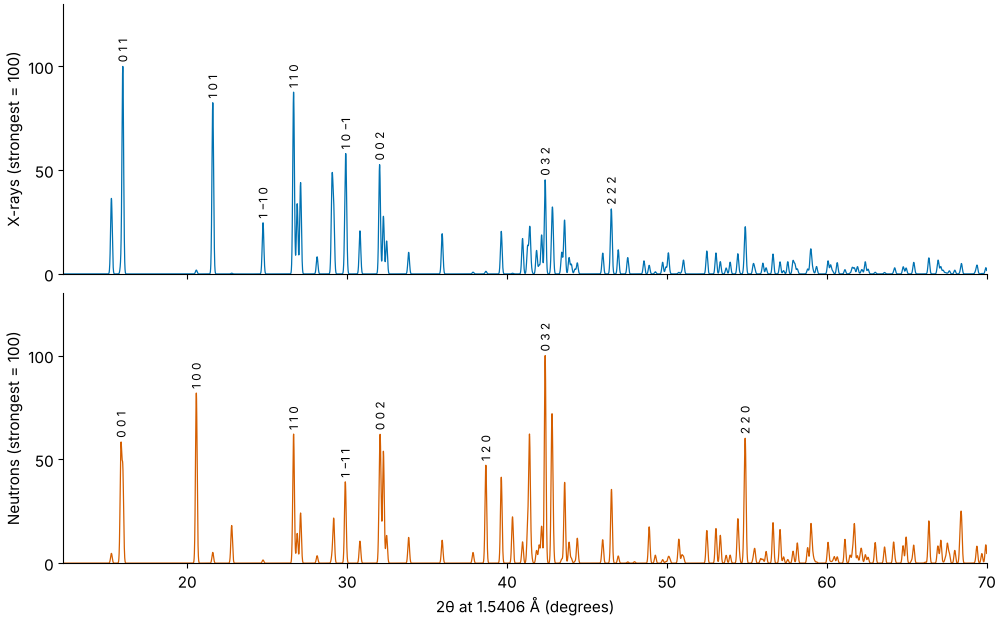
The calculated powder pattern of S6, for X-rays (top) and neutrons (bottom). Lines are given a full width of 0.12°, and some strong peaks are labelled, in the conventional cell of S6, by the reflection that adds the most at their top.

### Polymorph S6

DFT's static cell, in P1, has a = 4.526, b = 6.526 and c = 6.686 Å, with α = 61.7°, β = 70.8° and γ = 85.0°. The thermal strain comes from the learned potential's phonons in twelve strained cells. To first order it is the elastic compliance times Σ E·γ/V, where E is a mode's energy with its zero-point part, γ its Grüneisen tensor and V the volume. At 300 K that gives 1.07%, 1.35% and 0.25% along a, b and c. The cell then has a = 4.573, b = 6.614 and c = 6.702 Å, with α = 61.6°, β = 71.1° and γ = 84.8°, which is 2.8% larger in volume. The fractional coordinates are left as DFT's.

#### Thermal motion

An atom of mass m has U = Σ E·e·e*/(m·ω²), averaged over the mesh's wave vectors and summed over the branches, where E is a mode's energy with its zero-point part and e the atom's part of its eigenvector. These come from the learned potential's harmonic phonons, on a mesh of 14×10×10. A finite mesh misses a little of the longest waves' motion. At 300 K the distinct sites have the following, in Å², with B = 8π²U for the mean.

| Element and Wyckoff letter | x | y | z | Least U | Middle | Greatest | Mean U | B |
| --- | --- | --- | --- | --- | --- | --- | --- | --- |
| B a | 0.2393 | 0.7972 | 0.2643 | 0.0111 | 0.0125 | 0.0216 | 0.0151 | 1.19 |
| B a | 0.1373 | 0.1254 | 0.8855 | 0.0114 | 0.0142 | 0.0284 | 0.0180 | 1.42 |
| O a | 0.2540 | 0.9031 | 0.0168 | 0.0114 | 0.0134 | 0.0332 | 0.0193 | 1.53 |
| F a | 0.1711 | 0.9509 | 0.3605 | 0.0111 | 0.0233 | 0.0409 | 0.0251 | 1.99 |
| F a | 0.3242 | 0.4282 | 0.1348 | 0.0150 | 0.0188 | 0.0216 | 0.0185 | 1.46 |
| F a | 0.9163 | 0.6231 | 0.9305 | 0.0177 | 0.0199 | 0.0230 | 0.0202 | 1.59 |
| F a | 0.0756 | 0.1134 | 0.6970 | 0.0138 | 0.0212 | 0.0559 | 0.0303 | 2.39 |
| F a | 0.3656 | 0.3141 | 0.7800 | 0.0179 | 0.0281 | 0.0404 | 0.0288 | 2.27 |
| F a | 0.8636 | 0.1674 | 0.0322 | 0.0161 | 0.0280 | 0.0348 | 0.0263 | 2.08 |
| F a | 0.0060 | 0.6026 | 0.4154 | 0.0191 | 0.0201 | 0.0235 | 0.0209 | 1.65 |
| F a | 0.5285 | 0.7060 | 0.2859 | 0.0138 | 0.0228 | 0.0314 | 0.0227 | 1.79 |
| Sn a | 0.7991 | 0.3514 | 0.3039 | 0.0149 | 0.0207 | 0.0231 | 0.0196 | 1.55 |
| Sn a | 0.4287 | 0.7246 | 0.7838 | 0.0132 | 0.0174 | 0.0217 | 0.0174 | 1.38 |

| T (K) | Mean U of B | Mean U of O | Mean U of F | Mean U of Sn |
| --- | --- | --- | --- | --- |
| 0 | 0.0034 | 0.0038 | 0.0049 | 0.0021 |
| 100 | 0.0068 | 0.0077 | 0.0094 | 0.0065 |
| 200 | 0.0116 | 0.0134 | 0.0166 | 0.0124 |
| 300 | 0.0166 | 0.0193 | 0.0241 | 0.0185 |
| 400 | 0.0216 | 0.0254 | 0.0318 | 0.0246 |
| 600 | 0.0318 | 0.0376 | 0.0472 | 0.0369 |
| 900 | 0.0472 | 0.0561 | 0.0705 | 0.0552 |

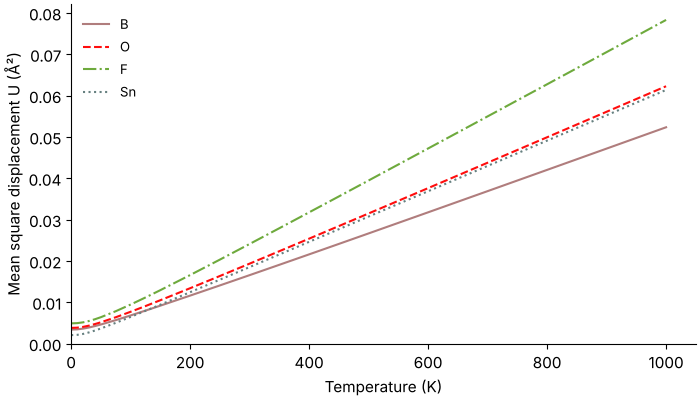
The harmonic mean square displacement along one direction in S6, averaged over directions and over each element's atoms. What remains at 0 K is zero-point motion.

#### The strongest X-ray line, worked through

For 0 1 1, d = 5.5437 Å, so 2θ = 15.97° and sin θ/λ = 0.0902 per Å. Each element's sum is over its atoms in the calculated cell of 13, and holds their phases and thermal factors.

| Element | f (electrons) | Sum, real part | Imaginary part |
| --- | --- | --- | --- |
| B | 4.21 | 1.909 | 0.442 |
| O | 7.38 | 0.869 | −0.479 |
| F | 8.43 | 1.239 | 0.843 |
| Sn | 46.93 | −1.542 | −0.869 |

Adding f times each sum gives |F| = 59.2 electrons. The line's strength is |F|² times the number of equivalent reflections, 2, times the Lorentz and polarisation factor (1 + cos²2θ)/(sin²θ·cos θ) = 100.6. Neutrons have the same form without the factor 1 + cos²2θ.

#### Lines

From 2θ = 3.1° to 70°, 140 distinct reflections reach 1% of the strongest for X-rays or for neutrons. Reflections that overlap are listed apart.

| h k l | d (Å) | 2θ (°) | Equivalents | X-ray F (electrons) | X-ray strength (strongest = 100) | Neutron F (fm) | Neutron strength (strongest = 100) |
| --- | --- | --- | --- | --- | --- | --- | --- |
| 0 1 0 | 5.8007 | 15.26 | 2 | 34.2 | 36.5 | 4.0 | 5.3 |
| 0 0 1 | 5.5840 | 15.86 | 2 | 12.6 | 4.6 | 14.1 | 61.4 |
| 0 1 1 | 5.5437 | 15.97 | 2 | 59.2 | 100.0 | 12.6 | 48.8 |
| 1 0 0 | 4.3140 | 20.57 | 2 | 10.5 | 1.9 | 22.2 | 92.5 |
| 1 0 1 | 4.1107 | 21.60 | 2 | 73.5 | 82.8 | 5.9 | 5.8 |
| 1 1 1 | 3.9002 | 22.78 | 2 | 5.2 | 0.4 | 11.6 | 20.5 |
| 1 −1 0 | 3.5954 | 24.74 | 2 | 46.3 | 24.7 | 3.6 | 1.7 |
| 1 1 0 | 3.3418 | 26.65 | 2 | 94.4 | 87.9 | 24.9 | 70.2 |
| 0 1 −1 | 3.3142 | 26.88 | 2 | 59.2 | 33.9 | 12.0 | 16.1 |
| 0 2 1 | 3.2890 | 27.09 | 2 | 68.1 | 44.2 | 15.7 | 27.3 |
| 0 1 2 | 3.1702 | 28.12 | 2 | 30.7 | 8.3 | 6.3 | 4.0 |
| 1 1 2 | 3.0704 | 29.06 | 2 | 73.3 | 44.1 | 6.2 | 3.7 |
| −1 1 1 | 3.0599 | 29.16 | 2 | 60.5 | 29.8 | 15.8 | 24.0 |
| 1 −1 1 | 2.9873 | 29.89 | 2 | 62.8 | 30.5 | 21.5 | 42.2 |
| 1 0 −1 | 2.9824 | 29.94 | 2 | 67.8 | 35.3 | 5.9 | 3.2 |
| 0 2 0 | 2.9003 | 30.80 | 2 | 53.6 | 20.8 | 11.8 | 11.9 |
| 0 0 2 | 2.7920 | 32.03 | 2 | 87.7 | 51.2 | 23.0 | 42.3 |
| 1 0 2 | 2.7868 | 32.09 | 2 | 22.9 | 3.5 | 22.9 | 41.8 |
| 0 2 2 | 2.7719 | 32.27 | 2 | 65.2 | 27.8 | 27.7 | 60.7 |
| 1 2 1 | 2.7552 | 32.47 | 2 | 49.6 | 15.9 | 13.9 | 15.0 |
| 1 2 2 | 2.6461 | 33.85 | 2 | 42.0 | 10.4 | 13.9 | 14.0 |
| 1 −2 0 | 2.4967 | 35.94 | 2 | 57.6 | 17.2 | 13.1 | 11.1 |
| −1 2 1 | 2.4952 | 35.96 | 2 | 21.7 | 2.4 | 4.7 | 1.4 |
| 1 1 −1 | 2.3736 | 37.87 | 2 | 13.6 | 0.9 | 9.9 | 5.8 |
| 1 2 0 | 2.3262 | 38.68 | 2 | 17.1 | 1.3 | 30.6 | 53.2 |
| 2 0 1 | 2.2718 | 39.64 | 2 | 70.2 | 20.6 | 29.3 | 46.7 |
| −1 1 2 | 2.2339 | 40.34 | 2 | 9.2 | 0.3 | 21.9 | 25.2 |
| 2 1 1 | 2.2011 | 40.97 | 2 | 66.4 | 17.1 | 15.0 | 11.6 |
| 0 2 −1 | 2.1850 | 41.28 | 2 | 58.0 | 12.8 | 18.8 | 17.9 |
| 1 1 3 | 2.1793 | 41.40 | 2 | 42.7 | 6.9 | 33.3 | 55.6 |
| 1 −1 2 | 2.1775 | 41.43 | 2 | 66.6 | 16.7 | 17.9 | 16.1 |
| 0 3 1 | 2.1729 | 41.53 | 2 | 20.5 | 1.6 | 9.1 | 4.1 |
| 2 0 0 | 2.1570 | 41.85 | 2 | 55.4 | 11.3 | 11.8 | 6.8 |
| 0 1 −2 | 2.1491 | 42.01 | 2 | 33.4 | 4.1 | 14.1 | 9.7 |
| 1 2 3 | 2.1416 | 42.16 | 2 | 71.9 | 18.8 | 20.3 | 20.0 |
| 2 1 2 | 2.1315 | 42.37 | 2 | 35.1 | 4.4 | 16.6 | 13.2 |
| 0 3 2 | 2.1308 | 42.39 | 2 | 107.0 | 41.2 | 45.6 | 100.0 |
| 1 −2 1 | 2.1111 | 42.80 | 2 | 64.3 | 14.5 | 37.4 | 66.2 |
| −1 2 2 | 2.1084 | 42.86 | 2 | 81.1 | 23.0 | 23.1 | 25.2 |
| 0 1 3 | 2.0824 | 43.42 | 2 | 55.1 | 10.3 | 6.8 | 2.1 |
| 0 2 3 | 2.0761 | 43.56 | 2 | 41.7 | 5.9 | 6.4 | 1.9 |
| 2 −1 0 | 2.0741 | 43.60 | 2 | 80.4 | 21.8 | 30.5 | 42.6 |
| 1 0 −2 | 2.0617 | 43.88 | 2 | 48.6 | 7.9 | 15.8 | 11.4 |
| 2 0 2 | 2.0554 | 44.02 | 2 | 37.3 | 4.6 | 7.6 | 2.6 |
| 1 3 2 | 2.0455 | 44.24 | 2 | 26.6 | 2.3 | 4.4 | 0.9 |
| 2 −1 1 | 2.0390 | 44.39 | 2 | 40.6 | 5.3 | 17.5 | 13.5 |
| 2 1 0 | 1.9732 | 45.96 | 2 | 19.5 | 1.1 | 9.5 | 3.8 |
| 1 3 1 | 1.9719 | 45.99 | 2 | 55.2 | 9.1 | 15.0 | 9.5 |
| 1 0 3 | 1.9518 | 46.49 | 2 | 61.2 | 10.9 | 8.6 | 3.1 |
| 2 2 2 | 1.9501 | 46.53 | 2 | 88.8 | 23.0 | 30.4 | 37.9 |
| 0 3 0 | 1.9336 | 46.95 | 2 | 64.0 | 11.7 | 9.8 | 3.9 |
| −1 3 1 | 1.9108 | 47.55 | 2 | 53.4 | 7.9 | 4.2 | 0.7 |
| 1 3 3 | 1.8732 | 48.56 | 2 | 48.9 | 6.3 | 0.9 | 0.0 |
| −2 1 1 | 1.8617 | 48.88 | 2 | 28.8 | 2.2 | 16.5 | 10.2 |
| 0 0 3 | 1.8613 | 48.89 | 2 | 27.9 | 2.0 | 16.0 | 9.6 |
| 0 3 3 | 1.8479 | 49.27 | 2 | 20.2 | 1.0 | 10.8 | 4.3 |
| 2 1 3 | 1.8320 | 49.73 | 2 | 47.4 | 5.6 | 7.2 | 1.9 |
| 2 0 −1 | 1.8250 | 49.93 | 2 | 36.3 | 3.3 | 4.9 | 0.9 |
| 1 2 −1 | 1.8197 | 50.09 | 2 | 64.0 | 10.1 | 9.1 | 3.0 |
| 1 −3 0 | 1.8169 | 50.17 | 2 | 12.9 | 0.4 | 7.5 | 2.0 |
| −1 3 2 | 1.7991 | 50.70 | 2 | 4.0 | 0.0 | 6.1 | 1.3 |
| 2 −2 0 | 1.7977 | 50.74 | 2 | 17.4 | 0.7 | 18.5 | 12.1 |
| 2 2 3 | 1.7916 | 50.93 | 2 | 19.2 | 0.9 | 10.8 | 4.1 |
| 2 −1 2 | 1.7881 | 51.03 | 2 | 52.9 | 6.6 | 9.6 | 3.2 |
| 1 1 −2 | 1.7419 | 52.49 | 2 | 70.7 | 11.1 | 23.0 | 17.7 |
| −2 2 1 | 1.7245 | 53.06 | 2 | 68.5 | 10.1 | 23.9 | 18.8 |
| 1 3 0 | 1.7163 | 53.34 | 2 | 52.8 | 5.9 | 21.6 | 15.1 |
| 2 0 3 | 1.7054 | 53.70 | 2 | 37.0 | 2.9 | 11.5 | 4.2 |
| 2 −2 1 | 1.6982 | 53.95 | 2 | 52.3 | 5.7 | 11.7 | 4.4 |
| 1 −2 2 | 1.6844 | 54.43 | 2 | 68.5 | 9.6 | 26.8 | 22.6 |
| −1 2 3 | 1.6821 | 54.51 | 2 | 19.3 | 0.8 | 12.4 | 4.8 |
| 1 2 4 | 1.6727 | 54.84 | 2 | 47.9 | 4.6 | 27.7 | 24.0 |
| −1 1 3 | 1.6710 | 54.90 | 2 | 56.4 | 6.4 | 17.9 | 10.0 |
| 2 2 0 | 1.6709 | 54.90 | 2 | 84.1 | 14.1 | 38.0 | 44.8 |
| 0 2 −2 | 1.6571 | 55.40 | 2 | 47.9 | 4.5 | 8.9 | 2.4 |
| 2 3 2 | 1.6547 | 55.49 | 2 | 33.0 | 2.1 | 15.6 | 7.4 |
| 0 4 2 | 1.6445 | 55.86 | 2 | 6.0 | 0.1 | 9.0 | 2.5 |
| 2 1 −1 | 1.6409 | 56.00 | 2 | 52.2 | 5.2 | 8.4 | 2.1 |
| 1 −1 3 | 1.6354 | 56.20 | 2 | 39.5 | 3.0 | 14.6 | 6.4 |
| 1 1 4 | 1.6240 | 56.63 | 2 | 71.8 | 9.6 | 27.3 | 22.0 |
| 2 3 3 | 1.6125 | 57.07 | 2 | 56.4 | 5.8 | 25.0 | 18.3 |
| 0 3 −1 | 1.6069 | 57.29 | 2 | 29.8 | 1.6 | 10.8 | 3.4 |
| 0 4 1 | 1.6001 | 57.55 | 2 | 57.4 | 5.9 | 8.3 | 2.0 |
| 1 4 2 | 1.5919 | 57.88 | 2 | 57.2 | 5.8 | 14.0 | 5.6 |
| 1 3 4 | 1.5909 | 57.92 | 2 | 17.4 | 0.5 | 6.3 | 1.1 |
| 1 −3 1 | 1.5888 | 58.00 | 2 | 50.5 | 4.5 | 1.6 | 0.1 |
| 0 2 4 | 1.5851 | 58.15 | 2 | 37.0 | 2.4 | 19.7 | 11.0 |
| 0 1 −3 | 1.5692 | 58.80 | 2 | 37.3 | 2.4 | 17.4 | 8.4 |
| −1 3 3 | 1.5652 | 58.96 | 2 | 50.5 | 4.3 | 8.7 | 2.1 |
| −2 1 2 | 1.5641 | 59.01 | 2 | 71.5 | 8.7 | 26.5 | 19.5 |
| 2 3 1 | 1.5617 | 59.11 | 2 | 37.1 | 2.3 | 13.3 | 4.9 |
| 1 4 3 | 1.5592 | 59.21 | 2 | 11.1 | 0.2 | 7.1 | 1.4 |
| 0 4 3 | 1.5558 | 59.35 | 2 | 46.3 | 3.6 | 4.8 | 0.6 |
| 1 0 −3 | 1.5389 | 60.07 | 2 | 62.2 | 6.3 | 20.5 | 11.3 |
| 2 2 4 | 1.5352 | 60.23 | 2 | 51.5 | 4.3 | 5.7 | 0.9 |
| 0 1 4 | 1.5324 | 60.35 | 2 | 29.7 | 1.4 | 5.7 | 0.9 |
| −2 2 2 | 1.5299 | 60.46 | 2 | 2.0 | 0.0 | 11.4 | 3.5 |
| 0 3 4 | 1.5257 | 60.65 | 2 | 58.5 | 5.5 | 11.3 | 3.4 |
| 3 0 1 | 1.5148 | 61.13 | 2 | 36.3 | 2.1 | 22.2 | 12.9 |
| 2 1 4 | 1.5076 | 61.45 | 2 | 15.8 | 0.4 | 12.8 | 4.3 |
| 3 1 2 | 1.5048 | 61.58 | 2 | 37.9 | 2.2 | 4.5 | 0.5 |
| 1 4 1 | 1.5041 | 61.61 | 2 | 26.0 | 1.0 | 15.1 | 6.0 |
| −2 3 1 | 1.5017 | 61.72 | 2 | 42.5 | 2.8 | 28.3 | 20.8 |
| 2 −3 0 | 1.4976 | 61.91 | 2 | 45.4 | 3.1 | 12.4 | 4.0 |
| 2 −2 2 | 1.4937 | 62.09 | 2 | 8.1 | 0.1 | 11.8 | 3.6 |
| 2 −1 3 | 1.4922 | 62.16 | 2 | 25.0 | 0.9 | 14.9 | 5.7 |
| 2 0 −2 | 1.4912 | 62.20 | 2 | 30.6 | 1.4 | 6.9 | 1.2 |
| 3 0 2 | 1.4872 | 62.39 | 2 | 47.1 | 3.3 | 7.0 | 1.3 |
| −1 4 2 | 1.4868 | 62.41 | 2 | 42.3 | 2.7 | 11.5 | 3.4 |
| 3 1 1 | 1.4833 | 62.57 | 2 | 39.4 | 2.3 | 11.2 | 3.2 |
| 1 0 4 | 1.4738 | 63.02 | 2 | 23.5 | 0.8 | 21.1 | 11.2 |
| 2 3 4 | 1.4617 | 63.61 | 2 | 22.1 | 0.7 | 18.8 | 8.8 |
| 0 4 0 | 1.4502 | 64.17 | 2 | 16.3 | 0.4 | 21.2 | 11.0 |
| 3 −1 1 | 1.4487 | 64.24 | 2 | 44.8 | 2.8 | 7.4 | 1.3 |
| 1 2 −2 | 1.4384 | 64.76 | 2 | 22.6 | 0.7 | 18.0 | 7.9 |
| 3 0 0 | 1.4380 | 64.78 | 2 | 45.0 | 2.8 | 8.4 | 1.7 |
| 1 3 −1 | 1.4345 | 64.96 | 2 | 45.6 | 2.9 | 24.2 | 14.2 |
| 3 2 2 | 1.4278 | 65.30 | 2 | 6.8 | 0.1 | 7.4 | 1.3 |
| 1 4 4 | 1.4254 | 65.43 | 2 | 59.7 | 4.8 | 20.0 | 9.5 |
| 3 1 3 | 1.4244 | 65.47 | 2 | 28.7 | 1.1 | 3.9 | 0.4 |
| 1 −4 0 | 1.4074 | 66.37 | 2 | 60.1 | 4.7 | 25.7 | 15.5 |
| −2 3 2 | 1.4070 | 66.39 | 2 | 49.0 | 3.2 | 18.3 | 7.8 |
| 2 −3 1 | 1.3970 | 66.93 | 2 | 26.8 | 0.9 | 15.6 | 5.6 |
| 3 2 3 | 1.3968 | 66.93 | 2 | 48.2 | 3.0 | 8.9 | 1.8 |
| 0 0 4 | 1.3960 | 66.98 | 2 | 52.1 | 3.5 | 11.0 | 2.8 |
| 2 0 4 | 1.3934 | 67.12 | 2 | 52.1 | 3.5 | 23.2 | 12.4 |
| 2 4 3 | 1.3907 | 67.27 | 2 | 37.2 | 1.8 | 4.3 | 0.4 |
| 2 3 0 | 1.3881 | 67.41 | 2 | 23.0 | 0.7 | 10.6 | 2.6 |
| 0 4 4 | 1.3859 | 67.53 | 2 | 14.8 | 0.3 | 21.3 | 10.4 |
| 3 −1 2 | 1.3840 | 67.64 | 2 | 4.0 | 0.0 | 10.1 | 2.3 |
| −1 4 3 | 1.3836 | 67.66 | 2 | 34.3 | 1.5 | 11.7 | 3.1 |
| 2 4 2 | 1.3776 | 68.00 | 2 | 38.3 | 1.8 | 17.5 | 6.9 |
| 3 1 0 | 1.3715 | 68.34 | 2 | 21.5 | 0.6 | 25.0 | 14.0 |
| 3 0 3 | 1.3702 | 68.41 | 2 | 42.4 | 2.2 | 27.5 | 17.0 |
| 3 2 1 | 1.3701 | 68.42 | 2 | 46.6 | 2.7 | 15.3 | 5.3 |
| 1 1 −3 | 1.3536 | 69.37 | 2 | 15.6 | 0.3 | 15.5 | 5.3 |
| −1 2 4 | 1.3533 | 69.39 | 2 | 56.8 | 3.8 | 13.4 | 3.9 |
| 2 1 −2 | 1.3482 | 69.69 | 2 | 14.9 | 0.3 | 15.4 | 5.2 |
| 1 −3 2 | 1.3442 | 69.93 | 2 | 5.0 | 0.0 | 9.3 | 1.9 |
| 1 4 0 | 1.3440 | 69.94 | 2 | 50.5 | 3.0 | 19.3 | 8.1 |

### Limits

As a test, six supercells were drawn from the harmonic phonons' own distribution of displacements, with zero-point motion. This is the rms force that the harmonic constants miss in them, as a share of the whole, at the first of 100, 300 and 600 K where it passes 40%. The test's supercell is smaller than the phonons', and has harmonic constants of its own. A large share need not shift an element's mean frequency much.

| T (K) | All atoms of S6 | B | O | F | Sn |
| --- | --- | --- | --- | --- | --- |
| 300 | 31% | 25% | 26% | 35% | 44% |
| 600 | 44% | 30% | 39% | 51% | 52% |

Texture, absorption, anomalous scattering and diffuse scattering are left out. Neutrons are strongly absorbed by natural B, and that absorption is left out. With the force constants interpolated between the supercell's own wave vectors, S6 has imaginary modes down to 0.11i THz, which are left out of any sum that meets them. At q = (−1/25, 1/25, 1/25) in the conventional cell's reciprocal axes, interpolation gives 0.11i THz, and a supercell that holds that wave vector gives 0.21 THz. So that mode is an artefact of the interpolation. In S6 44% of the rms force at 600 K isn't harmonic, so its values at that temperature and above are rough. For Sn in S6 44% of the rms force isn't harmonic at 300 K, so that element's motion is rough from there. No separate long-range electric term is added to the phonons, so the splitting of longitudinal from transverse optical modes is missing at Γ and rough near it.

## Local structure and the atoms' vibrations of polymorph S6

The phonons here are calculated in the learned interatomic potential that was used for the structure search.

Total scattering and X-ray absorption fine structure see distances between atoms, blurred by vibration. Neighbours tend to move together, so the blur is less than their separate motions would give. For two atoms joined by the unit vector d, the mean square relative displacement is σ² = d·U₁·d + d·U₂·d − 2⟨(d·u₁)(d·u₂)⟩, where U is an atom's own mean square displacement and the last term is summed over all the phonons with their phases.

### Polymorph S6

The phonons are the learned potential's, from a supercell of 2535 atoms and a mesh of 14×10×10 wave vectors. Distances are those of its static structure, with no thermal expansion.

#### Near contacts

Each row is a set of contacts that symmetry makes equal, in the first shell of its two elements. Two elements are listed if their shortest distance is within 1.25 times the larger of their nearest-neighbour distances. A shell ends at the widest gap in their distances that begins within 1.35 times the shortest. σ² is in Å². The last column is the share of the two atoms' separate motion at 300 K that their moving together removes.

| Pair | Length (Å) | In the primitive cell | σ² at 20 K | σ² at 100 K | σ² at 200 K | σ² at 300 K | σ² at 450 K | σ² at 600 K | Correlation |
| --- | --- | --- | --- | --- | --- | --- | --- | --- | --- |
| B–O | 1.443 | 1 | 0.0026 | 0.0026 | 0.0026 | 0.0027 | 0.0030 | 0.0034 | 90% |
| B–O | 1.460 | 1 | 0.0027 | 0.0027 | 0.0027 | 0.0028 | 0.0031 | 0.0035 | 89% |
| B–F | 1.389 | 1 | 0.0024 | 0.0024 | 0.0024 | 0.0025 | 0.0027 | 0.0030 | 89% |
| B–F | 1.394 | 1 | 0.0024 | 0.0025 | 0.0025 | 0.0026 | 0.0029 | 0.0033 | 94% |
| B–F | 1.398 | 1 | 0.0025 | 0.0025 | 0.0026 | 0.0027 | 0.0030 | 0.0033 | 90% |
| B–F | 1.401 | 1 | 0.0025 | 0.0025 | 0.0025 | 0.0026 | 0.0029 | 0.0032 | 94% |
| B–F | 1.409 | 1 | 0.0025 | 0.0025 | 0.0026 | 0.0027 | 0.0030 | 0.0034 | 90% |
| B–F | 1.429 | 1 | 0.0028 | 0.0029 | 0.0030 | 0.0032 | 0.0037 | 0.0043 | 92% |
| Sn–O | 2.231 | 1 | 0.0030 | 0.0035 | 0.0047 | 0.0062 | 0.0087 | 0.0112 | 75% |
| Sn–F | 2.122 | 1 | 0.0030 | 0.0033 | 0.0041 | 0.0053 | 0.0073 | 0.0094 | 84% |
| Sn–F | 2.156 | 1 | 0.0034 | 0.0038 | 0.0050 | 0.0066 | 0.0092 | 0.0120 | 81% |
| Sn–F | 2.190 | 1 | 0.0037 | 0.0043 | 0.0059 | 0.0079 | 0.0112 | 0.0146 | 78% |
| Sn–F | 2.210 | 1 | 0.0040 | 0.0048 | 0.0068 | 0.0092 | 0.0132 | 0.0172 | 74% |

Where a shell is narrow, a measurement sees its thermal σ² and the static variance of its lengths added together. By kind, and split at any gap of over 0.2 Å, these are:

| Pair | Contacts in the primitive cell | Mean length (Å) | Static variance (Å²) | Thermal σ² at 20 K (Å²) | At 300 K | Range of lengths (Å) | Range of σ² at 300 K |
| --- | --- | --- | --- | --- | --- | --- | --- |
| B–O | 2 | 1.452 | 0.0001 | 0.0026 | 0.0028 | 1.443 to 1.460 | 0.0027 to 0.0028 |
| B–F | 6 | 1.403 | 0.0002 | 0.0025 | 0.0027 | 1.389 to 1.429 | 0.0025 to 0.0032 |
| Sn–O | 1 | 2.231 | 0.0000 | 0.0030 | 0.0062 | 2.231 to 2.231 | 0.0062 to 0.0062 |
| Sn–F | 4 | 2.170 | 0.0011 | 0.0036 | 0.0072 | 2.122 to 2.210 | 0.0053 to 0.0092 |

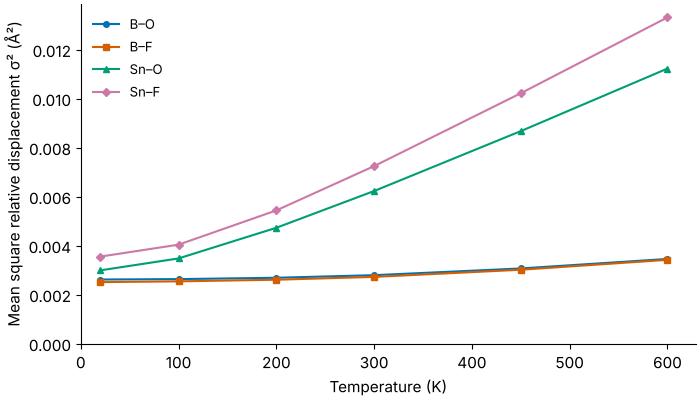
The mean σ² of each kind of near contact in S6. A stiff bond has a small value that rises slowly.

#### Pair distribution

Every pair within 13.5 Å adds a Gaussian of variance σ² at its distance. With ρᵢⱼ(r) the pairs of two elements per Å and per atom, each counted from both of its atoms, ρ the atoms per Å³ and w an element's weight, G(r) = Σ wᵢ·wⱼ·ρᵢⱼ(r)/(⟨w⟩²·r) − 4πr·ρ. Here ρ = 1/12.980. For X-rays w is taken as the atomic number, and for neutrons it is the natural element's scattering length in pymatgen's table. At 300 K, in 1/Å²:

| r (Å) | X-rays | neutrons |
| --- | --- | --- |
| 1.20 | −1.16 | −1.16 |
| 1.30 | −1.08 | −0.48 |
| 1.40 | −0.13 | 4.16 |
| 1.50 | −1.07 | 0.33 |
| 1.60 | −1.54 | −1.51 |
| 1.70 | −1.65 | −1.65 |
| 1.80 | −1.74 | −1.74 |
| 1.90 | −1.82 | −1.83 |
| 2.00 | −1.43 | −1.68 |
| 2.10 | 0.39 | −0.72 |
| 2.20 | 1.65 | 1.15 |
| 2.30 | 1.09 | 2.90 |
| 2.40 | −0.38 | 0.64 |
| 2.50 | −0.69 | −0.52 |
| 2.60 | −0.35 | −0.04 |
| 2.70 | −0.08 | 0.30 |
| 2.80 | −0.02 | 0.71 |
| 2.90 | −0.31 | 0.53 |
| 3.00 | −0.72 | −0.12 |
| 3.10 | −1.02 | −0.56 |
| 3.20 | −1.10 | −0.51 |
| 3.30 | −1.07 | −0.27 |
| 3.40 | −0.47 | −0.11 |
| 3.50 | 1.88 | 0.19 |
| 3.60 | 0.75 | 0.13 |
| 3.70 | −0.60 | −0.31 |
| 3.80 | −0.45 | −0.64 |
| 3.90 | 0.31 | −0.63 |
| 4.00 | 1.07 | −0.52 |
| 4.10 | 1.05 | −0.30 |
| 4.20 | 0.22 | −0.18 |
| 4.30 | −0.62 | −0.42 |
| 4.40 | −0.45 | −0.41 |
| 4.50 | 0.74 | 0.18 |
| 4.60 | 1.87 | 0.85 |
| 4.70 | 2.28 | 1.14 |
| 4.80 | 1.90 | 1.06 |
| 4.90 | 1.11 | 0.73 |
| 5.00 | 0.35 | 0.32 |
| 5.10 | −0.30 | −0.05 |
| 5.20 | −0.92 | −0.26 |
| 5.30 | −1.46 | −0.27 |
| 5.40 | −1.79 | −0.21 |
| 5.50 | −1.88 | −0.17 |
| 5.60 | −1.80 | −0.18 |
| 5.70 | −1.71 | −0.28 |
| 5.80 | −1.68 | −0.46 |
| 5.90 | −1.67 | −0.63 |
| 6.00 | −1.61 | −0.75 |
| 6.10 | −1.40 | −0.77 |
| 6.20 | −1.05 | −0.78 |
| 6.30 | −0.63 | −0.76 |
| 6.40 | −0.03 | −0.44 |
| 6.50 | 0.93 | 0.33 |
| 6.60 | 2.25 | 1.29 |
| 6.70 | 3.46 | 1.96 |
| 6.80 | 3.84 | 2.00 |
| 6.90 | 3.34 | 1.49 |
| 7.00 | 2.63 | 0.90 |
| 7.10 | 2.18 | 0.60 |
| 7.20 | 1.86 | 0.54 |
| 7.30 | 1.33 | 0.48 |
| 7.40 | 0.46 | 0.29 |
| 7.50 | −0.54 | −0.05 |
| 7.60 | −1.43 | −0.51 |
| 7.70 | −2.18 | −1.01 |
| 7.80 | −2.70 | −1.37 |
| 7.90 | −2.84 | −1.48 |
| 8.00 | −2.52 | −1.38 |

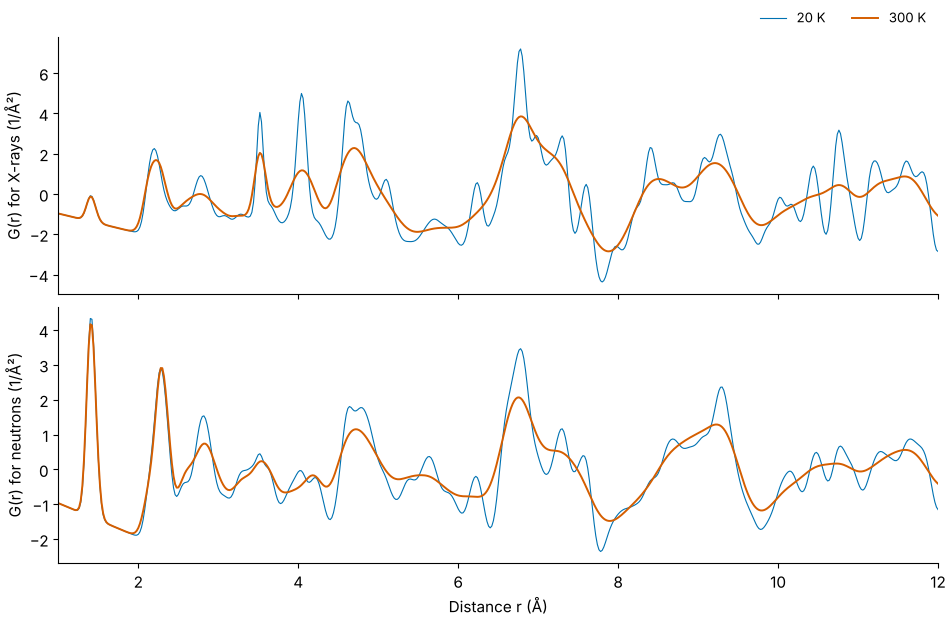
The reduced pair distribution function of S6 at 20 and 300 K, weighted for X-rays and for neutrons. The peaks' widths come from harmonic vibration alone, with no instrument's blur.

#### Kinetic energies and isotopes

An atom's kinetic energy K is half of its share of every mode's energy, and its mean force constant is its mass times its mean square angular frequency. K exceeds the classical 3kT/2 by an amount that, when hot, goes as the force constant over the mass, so among one element's sites the stiffest draws the heavy isotopes most. Modes too soft to count elsewhere are given their classical energy here. For a nominal isotope one unit heavier than the element's mean mass m, whether or not it has one, ln β = (K/kT − 3/2)/(m + 1), to first order in the mass. For the first site below at 300 K that is (89.111/25.852 − 1.5)/(10.81 + 1) = 164.86×10⁻³. Between two phases at equilibrium the difference of their 1000 ln β is the vibrational part of the fractionation, per thousand. In the heaviest elements the nucleus's size matters more.

| Element | Atoms | Nearest neighbour (Å) | K at 20 K (meV) | K at 300 K | K at 600 K | Force constant (N/m) | 1000 ln β at 300 K | At 600 K |
| --- | --- | --- | --- | --- | --- | --- | --- | --- |
| B | 1 | 1.389 | 84.295 | 89.111 | 108.649 | 587 | 164.86 | 50.92 |
| B | 1 | 1.394 | 84.203 | 89.221 | 108.734 | 589 | 165.22 | 51.06 |
| O | 1 | 1.443 | 54.989 | 65.781 | 93.397 | 431 | 61.45 | 18.02 |
| F | 1 | 1.389 | 32.943 | 51.332 | 84.683 | 227 | 24.28 | 6.89 |
| F | 1 | 2.122 | 25.936 | 44.976 | 80.760 | 98 | 11.99 | 3.10 |
| F | 1 | 2.156 | 24.553 | 44.417 | 80.465 | 89 | 10.91 | 2.81 |
| F | 1 | 1.409 | 32.123 | 50.767 | 84.282 | 213 | 23.19 | 6.50 |
| F | 1 | 1.401 | 31.964 | 50.802 | 84.321 | 214 | 23.26 | 6.54 |
| F | 1 | 1.394 | 32.905 | 51.195 | 84.560 | 222 | 24.02 | 6.77 |
| F | 1 | 1.429 | 33.058 | 50.549 | 84.047 | 204 | 22.77 | 6.28 |
| F | 1 | 1.398 | 33.721 | 51.505 | 84.726 | 227 | 24.62 | 6.93 |
| Sn | 1 | 2.156 | 9.555 | 39.986 | 78.179 | 119 | 0.39 | 0.10 |
| Sn | 1 | 2.122 | 10.699 | 40.269 | 78.325 | 147 | 0.48 | 0.12 |

### Limits

As a test, six supercells were drawn from the harmonic phonons' own distribution of displacements, with zero-point motion. This is the rms force that the harmonic constants miss in them, as a share of the whole, at the first of 100, 300 and 600 K where it passes 40%. The test's supercell is smaller than the phonons', and has harmonic constants of its own. A large share need not shift an element's mean frequency much.

| T (K) | All atoms of S6 | B | O | F | Sn |
| --- | --- | --- | --- | --- | --- |
| 300 | 31% | 25% | 26% | 35% | 44% |
| 600 | 44% | 30% | 39% | 51% | 52% |

The motion is harmonic, so the peaks are symmetric. These values have no error bar of their own. With the force constants interpolated between the supercell's own wave vectors, S6 has imaginary modes down to 0.11i THz, which are left out of any sum that meets them. At q = (−1/25, 1/25, 1/25) in the conventional cell's reciprocal axes, interpolation gives 0.11i THz, and a supercell that holds that wave vector gives 0.21 THz. So that mode is an artefact of the interpolation. In S6 44% of the rms force at 600 K isn't harmonic, so its values at that temperature and above are rough. For Sn in S6 44% of the rms force isn't harmonic at 300 K, so that element's motion is rough from there. No separate long-range electric term is added to the phonons, so the splitting of longitudinal from transverse optical modes is missing at Γ and rough near it. Neutrons are strongly absorbed by natural B, and that absorption is left out.

## Optical properties of Sn2B2OF8 in polymorph S6

It is one ordered structure, in space group P1.

#### Set-up

The cell has 13 atoms, and these vectors in Å, which fix the axes x, y and z and all fractional coordinates: a₁ = (4.5254, -0.0447, 0.0327); a₂ = (0.6286, 6.4961, 0.0324); a₃ = (2.1901, 2.9471, 5.5871). The ground state is that of r²SCAN+rVV10 in VASP, at 600 eV on a 6×4×4 mesh, with 96 valence electrons.

```
       N       E                     dE             d eps       ncg     rms          rms(c)
DAV:   1    -0.127161423917E+03   -0.12716E+03   -0.31815E+00 11752   0.239E+01    0.134E+00
DAV:   2    -0.127162819186E+03   -0.13953E-02   -0.37784E-01 12200   0.698E+00    0.840E-01
DAV:   3    -0.127172706310E+03   -0.98871E-02   -0.11376E-01 11376   0.343E+00    0.436E-01
DAV:   4    -0.127172136726E+03    0.56958E-03   -0.17060E-02 12256   0.186E+00    0.239E-01
DAV:   5    -0.127173385761E+03   -0.12490E-02   -0.60344E-03 11968   0.107E+00    0.762E-02
DAV:   6    -0.127173470299E+03   -0.84538E-04   -0.92243E-04 11872   0.373E-01    0.427E-02
DAV:   7    -0.127173533239E+03   -0.62940E-04   -0.37194E-04 11384   0.271E-01    0.211E-02
DAV:   8    -0.127173536182E+03   -0.29434E-05   -0.10181E-04  8152   0.123E-01    0.144E-02
DAV:   9    -0.127173529161E+03    0.70217E-05   -0.45937E-05  9408   0.109E-01    0.673E-03
DAV:  10    -0.127173524243E+03    0.49178E-05   -0.78094E-06  6136   0.474E-02    0.364E-03
DAV:  11    -0.127173522882E+03    0.13606E-05   -0.23065E-06  5168   0.383E-02
   1 F= -.12717352E+03 E0= -.12717352E+03  d E =-.137658E-31
```

Its density was then held while many empty bands were found on other meshes. ε₂ is the sum of the squared dipoles of all the vertical transitions at each energy, integrated by tetrahedra, and ε₁ follows from it by the Kramers–Kronig relation. This treats electrons and holes as independent, so it has no excitons, no local fields and no transitions that need a phonon. These are the optical run's main settings.

```
ENCUT = 600
NBANDS = 111
ISMEAR = -5
SIGMA = 0.03
METAGGA = R2SCAN
LUSE_VDW = True
BPARAM = 11.95
CPARAM = 0.0093
ICHARG = 11
LOPTICS = True
OMEGAMAX = 120
NEDOS = 12001
CSHIFT = 1e-06
```

#### Convergence

On the 5×4×4 mesh VASP's real part begins with the static tensor:

```
  frequency dependent      REAL DIELECTRIC FUNCTION (independent particle, no local field effects) density-density
     E(ev)        X           Y           Z          XY          YZ          ZX
    0.000000    2.810122    2.909861    2.838921    0.024509   -0.069810   -0.015275
```

On the 7×5×5 mesh VASP's real part begins with the static tensor:

```
  frequency dependent      REAL DIELECTRIC FUNCTION (independent particle, no local field effects) density-density
     E(ev)        X           Y           Z          XY          YZ          ZX
    0.000000    2.812119    2.912144    2.839961    0.024964   -0.071583   -0.016405
```

| Mesh | Distinct points | Bands | Complete to (eV) | Least direct gap (eV) | ε₁(0) along x | Along y | Along z | Mean |
| --- | --- | --- | --- | --- | --- | --- | --- | --- |
| 5×4×4 | 42 | 112 | 30.5 | 4.831 | 2.810 | 2.910 | 2.839 | 2.853 |
| 7×5×5 | 88 | 112 | 30.22 | 4.832 | 2.812 | 2.912 | 2.840 | 2.855 |

A run is complete up to its top band's lowest level, measured from the valence top. VASP rounds the number of bands up to suit its processors, so two meshes can have unlike numbers. The finer mesh is the one used from here on. As a check, the static limit was also summed directly from the dipoles at the mesh's points, as ε = 1 + (8π e²/V) Σ w r²/ΔE, where r² is the squared dipole as a mean over x, y and z, with e² = 14.400 eV Å, V = 163.56 Å³ and w each point's weight with its spins. That gives 2.858, against 2.855 from VASP. Up to 28 eV, where both runs are complete, this sum is 2.768 on the coarser mesh and 2.768 on the finer. The table shows how this sum and the oscillator strengths build up with the transitions' energy.

| Up to (eV) | ε₁(0) so far | Electrons' worth of strength |
| --- | --- | --- |
| 5 | 1.057 | 0.16 |
| 6 | 1.351 | 1.23 |
| 7 | 1.606 | 2.51 |
| 8 | 1.843 | 4.07 |
| 9 | 1.991 | 5.33 |
| 10 | 2.092 | 6.40 |
| 11 | 2.152 | 7.18 |
| 12 | 2.198 | 7.90 |
| 14 | 2.276 | 9.46 |
| 16 | 2.383 | 12.32 |
| 18 | 2.491 | 16.03 |
| 20 | 2.583 | 19.96 |
| 22 | 2.651 | 23.50 |
| 24 | 2.698 | 26.45 |
| 26 | 2.734 | 29.13 |
| 28 | 2.768 | 32.04 |
| 30 | 2.789 | 34.14 |
| all | 2.858 | 46.46 |

A complete set of bands would give about the cell's 96 electrons, so 50 are missing, all in transitions above 30.22 eV. One electron's strength at the energy ΔE adds (4π e² ħ²/mV)/ΔE² = 8.43 eV²/ΔE² to the static permittivity. So the permittivity here is too low, by at most 50 × 8.43/30.22² = 0.46, and by less as far as those transitions lie higher.

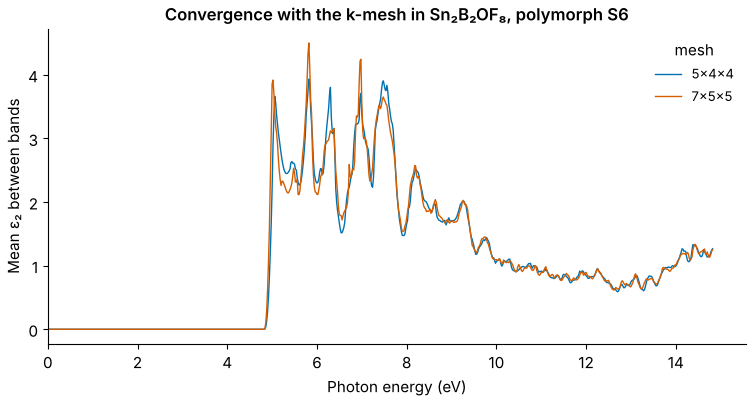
The mean ε₂ of transitions between bands on each k-mesh, as calculated, with no shift and no further smoothing.

#### The gap

The band edges were sought on the finer mesh and in a further run at the held density, at Γ and at the band edges' own points. These are VASP's levels in eV round the gap, where the edges and the least direct gap lie.

```
 k-point     2 :       0.0000    0.0000    0.0000
  band No.  band energies     occupation
     47      -0.3629      2.00000
     48       1.0721      2.00000
     49       6.0210      0.00000
     50       7.3800      0.00000
 k-point     3 :      -0.3333    0.2500    0.0000
  band No.  band energies     occupation
     47       0.1186      2.00000
     48       0.9307      2.00000
     49       5.8152      0.00000
     50       6.6267      0.00000
 k-point     1 :       0.4286    0.0000    0.4000
  band No.  band energies     occupation
     47       0.1989      2.00000
     48       1.0012      2.00000
     49       5.8329      0.00000
     50       6.2012      0.00000
```

So r²SCAN+rVV10 has the valence top at Γ and the conduction bottom at (-0.333, 0.25, 0), and its gap is 5.8152 − 1.0721 = 4.743 eV. The least direct gap is 4.832 eV, at (0.429, 0, 0.4).

A semilocal functional tends to make gaps too narrow, so the levels were calculated again in the hybrid HSE06. A gap needs fewer k-points than a spectrum does. It was run at 500 eV on a 3×3×3 mesh, with the band edges' own points added at no weight where the mesh lacks them. r²SCAN was run first with the same settings and no rVV10, to give the starting orbitals and a gap to compare with.

```
 k-point     1 :       0.0000    0.0000    0.0000
  band No.  band energies     occupation
     47      -0.3487      2.00000
     48       1.0789      2.00000
     49       6.0685      0.00000
     50       7.4193      0.00000
 k-point    15 :      -0.3333    0.2500    0.0000
  band No.  band energies     occupation
     47       0.1299      2.00000
     48       0.9389      2.00000
     49       5.8635      0.00000
     50       6.6725      0.00000
 k-point     7 :       0.3333    0.0000    0.3333
  band No.  band energies     occupation
     47       0.0969      2.00000
     48       0.9877      2.00000
     49       5.8856      0.00000
     50       6.4472      0.00000
```

Its gap is 5.8635 − 1.0789 = 4.785 eV, and its least direct gap among these few points 4.898 eV. The hybrid then took these settings and cycles.

```
ENCUT = 500
NBANDS = 56
GGA = PE
LHFCALC = True
HFSCREEN = 0.20787
PRECFOCK = Fast
```

```
       N       E                     dE             d eps       ncg     rms          rms(c)
DAV:   1    -0.912955986786E+02   -0.91296E+02   -0.23980E+00  2744   0.114E+01    0.712E-01
DAV:   2    -0.913330485828E+02   -0.37450E-01   -0.26268E-01  3246   0.591E+00    0.651E-01
DAV:   3    -0.913349495813E+02   -0.19010E-02   -0.11967E-02  2820   0.115E+00    0.508E-01
DAV:   4    -0.913358763465E+02   -0.92677E-03   -0.28483E-03  2094   0.632E-01    0.372E-01
DAV:   5    -0.913366374235E+02   -0.76108E-03   -0.90614E-04  1428   0.533E-01    0.277E-01
DAV:   6    -0.913371205480E+02   -0.48312E-03   -0.46753E-04  1042   0.545E-01    0.206E-01
DAV:   7    -0.913374527234E+02   -0.33218E-03   -0.91407E-04  1086   0.573E-01    0.154E-01
DAV:   8    -0.913376879761E+02   -0.23525E-03   -0.66537E-04  1022   0.550E-01    0.116E-01
DAV:   9    -0.913378430769E+02   -0.15510E-03   -0.37555E-04  1018   0.514E-01    0.871E-02
DAV:  10    -0.913379446661E+02   -0.10159E-03   -0.31577E-04   948   0.519E-01
   1 F= -.91337945E+02 E0= -.91337945E+02  d E =-.268035E-28
```

These are its levels at every point that was run.

```
 k-point     1 :       0.0000    0.0000    0.0000
  band No.  band energies     occupation
     47      -1.2891      2.00000
     48       0.6210      2.00000
     49       6.2924      0.00000
     50       7.6965      0.00000
 k-point     2 :       0.3333    0.0000    0.0000
  band No.  band energies     occupation
     47      -0.4390      2.00000
     48       0.3784      2.00000
     49       6.4307      0.00000
     50       7.0583      0.00000
 k-point     3 :       0.0000    0.3333    0.0000
  band No.  band energies     occupation
     47      -0.9389      2.00000
     48       0.1212      2.00000
     49       6.5313      0.00000
     50       7.2468      0.00000
 k-point     4 :       0.3333    0.3333    0.0000
  band No.  band energies     occupation
     47      -0.2818      2.00000
     48       0.1062      2.00000
     49       6.6085      0.00000
     50       6.8376      0.00000
 k-point     5 :      -0.3333    0.3333    0.0000
  band No.  band energies     occupation
     47      -0.4344      2.00000
     48       0.4233      2.00000
     49       6.1483      0.00000
     50       6.8436      0.00000
 k-point     6 :       0.0000    0.0000    0.3333
  band No.  band energies     occupation
     47      -0.8739      2.00000
     48       0.1690      2.00000
     49       6.6495      0.00000
     50       7.3275      0.00000
 k-point     7 :       0.3333    0.0000    0.3333
  band No.  band energies     occupation
     47      -0.5185      2.00000
     48       0.5348      2.00000
     49       6.1181      0.00000
     50       6.7018      0.00000
 k-point     8 :      -0.3333    0.0000    0.3333
  band No.  band energies     occupation
     47      -0.2494      2.00000
     48       0.2525      2.00000
     49       6.6865      0.00000
     50       6.7258      0.00000
 k-point     9 :       0.0000    0.3333    0.3333
  band No.  band energies     occupation
     47      -0.9238      2.00000
     48       0.6079      2.00000
     49       6.1900      0.00000
     50       7.1567      0.00000
 k-point    10 :       0.3333    0.3333    0.3333
  band No.  band energies     occupation
     47      -0.4546      2.00000
     48       0.3796      2.00000
     49       6.5742      0.00000
     50       7.0118      0.00000
 k-point    11 :      -0.3333    0.3333    0.3333
  band No.  band energies     occupation
     47      -0.3090      2.00000
     48       0.4012      2.00000
     49       6.4489      0.00000
     50       7.1680      0.00000
 k-point    12 :       0.0000   -0.3333    0.3333
  band No.  band energies     occupation
     47      -0.6065      2.00000
     48       0.0892      2.00000
     49       6.3939      0.00000
     50       7.1898      0.00000
 k-point    13 :       0.3333   -0.3333    0.3333
  band No.  band energies     occupation
     47      -0.2823      2.00000
     48       0.1736      2.00000
     49       6.6250      0.00000
     50       6.7421      0.00000
 k-point    14 :      -0.3333   -0.3333    0.3333
  band No.  band energies     occupation
     47      -0.4174      2.00000
     48       0.4711      2.00000
     49       6.2178      0.00000
     50       6.8229      0.00000
 k-point    15 :      -0.3333    0.2500    0.0000
  band No.  band energies     occupation
     47      -0.4641      2.00000
     48       0.4830      2.00000
     49       6.0922      0.00000
     50       6.9338      0.00000
```

The valence top lies at Γ and the conduction bottom at (-0.333, 0.25, 0), so the gap is 6.0922 − 0.6210 = 5.471 eV. Among these points the least direct gap is 5.582 eV, at (0, 0.333, 0.333). At the same settings the hybrid thus changes the gap by +0.687 eV. Those settings, with no rVV10, a lower cutoff and fewer points, take the gap from r²SCAN+rVV10's 4.743 to 4.785 eV, which no error bar here covers. Against the gap of the spectrum's own bands, HSE06's lies 5.4712 − 4.7431 = 0.7281 eV higher. Moving all their empty levels up by that puts their least direct gap at 4.832 + 0.728 = 5.56 eV.

For an error bar both were run again on a 2×2×2 mesh. First r²SCAN, then HSE06:

```
 k-point     1 :       0.0000    0.0000    0.0000
  band No.  band energies     occupation
     47      -0.3499      2.00000
     48       1.0785      2.00000
     49       6.0707      0.00000
     50       7.4205      0.00000
 k-point     9 :      -0.3333    0.2500    0.0000
  band No.  band energies     occupation
     47       0.1306      2.00000
     48       0.9394      2.00000
     49       5.8649      0.00000
     50       6.6737      0.00000
```

```
 k-point     1 :       0.0000    0.0000    0.0000
  band No.  band energies     occupation
     47      -1.2897      2.00000
     48       0.6213      2.00000
     49       6.2967      0.00000
     50       7.6983      0.00000
 k-point     9 :      -0.3333    0.2500    0.0000
  band No.  band energies     occupation
     47      -0.4594      2.00000
     48       0.4851      2.00000
     49       6.0926      0.00000
     50       6.9357      0.00000
```

Here the gaps are 5.8649 − 1.0785 = 4.786 eV and 6.0926 − 0.6213 = 5.471 eV, so the hybrid's change is +0.685 eV. HSE06's gaps on the two meshes differ by |5.4712 − 5.4713| = 0.0001 eV.

Heavy atoms' orbitals make up part of the band edges, so r²SCAN was also run with spinors and spin–orbit coupling, self-consistently on a 3×2×2 mesh with the band edges' own points added. These are the edges without the coupling, and then with it, where each level holds one electron.

```
 k-point     1 :       0.0000    0.0000    0.0000
  band No.  band energies     occupation
     47      -0.3489      2.00000
     48       1.0788      2.00000
     49       6.0685      0.00000
     50       7.4193      0.00000
 k-point     9 :      -0.3333    0.2500    0.0000
  band No.  band energies     occupation
     47       0.1299      2.00000
     48       0.9388      2.00000
     49       5.8635      0.00000
     50       6.6725      0.00000
```

```
 k-point     1 :       0.0000    0.0000    0.0000
  band No.  band energies     occupation
     93      -0.3521      1.00000
     94      -0.3521      1.00000
     95       1.0771      1.00000
     96       1.0771      1.00000
     97       6.0275      0.00000
     98       6.0275      0.00000
     99       7.2945      0.00000
    100       7.2945      0.00000
 k-point    13 :      -0.3333    0.2500    0.0000
  band No.  band energies     occupation
     93       0.1262      1.00000
     94       0.1311      1.00000
     95       0.9354      1.00000
     96       0.9389      1.00000
     97       5.7913      0.00000
     98       5.8496      0.00000
     99       6.5936      0.00000
    100       6.6117      0.00000
```

The gap goes from 5.8635 − 1.0788 = 4.785 eV to 5.7913 − 1.0771 = 4.714 eV, a change of -0.071 eV. Added to HSE06's gap, that gives 5.40 eV. The spectrum below leaves the coupling out.

#### Which transitions are allowed

A transition's oscillator strength along an axis is f = ΔE |r|² / (ħ²/2m), with r the dipole between its two states, read from VASP's file WAVEDER. It is added up over degenerate levels, for one spin. ħ²/2m is 3.810 eV Å². Here and below, physical constants are CODATA's. V1 is the highest filled band and C1 the lowest empty one. Here a transition counts as allowed if f reaches 0.05 along some axis, as forbidden if it stays under 0.001, and as weak in between. These are the lowest at the points of the further run, among those from at most the 11 highest filled bands to at most the 7 lowest empty ones, with r²SCAN+rVV10's own energies.

At (0.429, 0, 0.4):

| ΔE (eV) | From | To | r² along x, y, z (Å²) | f along x | f along y | f along z | Kind |
| --- | --- | --- | --- | --- | --- | --- | --- |
| 4.832 | V1 (Sn s 42%, F p 37% and Sn p 10%) | C1 (Sn p 73% and F p 10%) | 0.1936, 0.2678, 0.1104 | 0.2455 | 0.3396 | 0.1399 | allowed |
| 5.200 | V1 (Sn s 42%, F p 37% and Sn p 10%) | C2 (Sn p 68% and F p 14%) | 0.1515, 0.6278, 0.0630 | 0.2068 | 0.8569 | 0.0859 | allowed |
| 5.634 | V2 (F p 48%, Sn s 31% and O p 10%) | C1 (Sn p 73% and F p 10%) | 0.6451, 0.0064, 0.0891 | 0.9539 | 0.0095 | 0.1317 | allowed |
| 6.002 | V2 (F p 48%, Sn s 31% and O p 10%) | C2 (Sn p 68% and F p 14%) | 0.2554, 0.0077, 0.0400 | 0.4024 | 0.0122 | 0.0630 | allowed |
| 6.129 | V3 (O p 60% and F p 35%) | C1 (Sn p 73% and F p 10%) | 0.0613, 0.0081, 0.0015 | 0.0985 | 0.0130 | 0.0024 | allowed |
| 6.370 | V1 (Sn s 42%, F p 37% and Sn p 10%) | C3 (Sn p 73% and F p 18%) | 0.2964, 0.1355, 0.0472 | 0.4955 | 0.2266 | 0.0790 | allowed |
| 6.497 | V3 (O p 60% and F p 35%) | C2 (Sn p 68% and F p 14%) | 0.0043, 0.0077, 0.0062 | 0.0074 | 0.0131 | 0.0106 | weak |
| 6.843 | V1 (Sn s 42%, F p 37% and Sn p 10%) | C4 (Sn p 71% and F p 14%) | 0.1665, 0.0667, 0.0191 | 0.2990 | 0.1198 | 0.0343 | allowed |
| 7.172 | V2 (F p 48%, Sn s 31% and O p 10%) | C3 (Sn p 73% and F p 18%) | 0.0415, 0.1119, 0.0561 | 0.0781 | 0.2107 | 0.1055 | allowed |
| 7.259 | V4 (F p 98%) | C1 (Sn p 73% and F p 10%) | 0.0014, 0.0281, 0.0139 | 0.0028 | 0.0534 | 0.0266 | allowed |
| 7.267 | V1 (Sn s 42%, F p 37% and Sn p 10%) | C5 (Sn p 64% and F p 19%) | 0.0593, 0.0049, 0.4917 | 0.1131 | 0.0094 | 0.9378 | allowed |
| 7.340 | V5 (F p 76% and O p 19%) | C1 (Sn p 73% and F p 10%) | 0.0529, 0.0087, 0.0042 | 0.1020 | 0.0168 | 0.0082 | allowed |

At Γ:

| ΔE (eV) | From | To | r² along x, y, z (Å²) | f along x | f along y | f along z | Kind |
| --- | --- | --- | --- | --- | --- | --- | --- |
| 4.949 | V1 (F p 42% and Sn s 41%) | C1 (Sn p 62% and F p 18%) | 0.0290, 0.9213, 0.6502 | 0.0377 | 1.1967 | 0.8446 | allowed |
| 6.308 | V1 (F p 42% and Sn s 41%) | C2 (Sn p 73% and F p 16%) | 0.0019, 0.1047, 0.3266 | 0.0031 | 0.1733 | 0.5407 | allowed |
| 6.384 | V2 (O p 68% and F p 29%) | C1 (Sn p 62% and F p 18%) | 0.0046, 0.0001, 0.0117 | 0.0076 | 0.0001 | 0.0196 | weak |
| 6.427 | V1 (F p 42% and Sn s 41%) | C3 (Sn p 75% and F p 16%) | 0.0060, 0.0191, 0.1387 | 0.0101 | 0.0322 | 0.2340 | allowed |
| 6.895 | V1 (F p 42% and Sn s 41%) | C4 (Sn p 69% and F p 16%) | 0.0116, 0.0184, 0.1377 | 0.0210 | 0.0334 | 0.2492 | allowed |
| 6.999 | V3 (F p 36%, O p 30% and Sn s 22%) | C1 (Sn p 62% and F p 18%) | 0.0043, 0.0074, 0.0238 | 0.0078 | 0.0135 | 0.0437 | weak |
| 7.358 | V4 (F p 94%) | C1 (Sn p 62% and F p 18%) | 0.0125, 0.0031, 0.0004 | 0.0241 | 0.0060 | 0.0007 | weak |
| 7.482 | V1 (F p 42% and Sn s 41%) | C5 (Sn p 72% and F p 19%) | 0.4149, 0.0114, 0.0069 | 0.8147 | 0.0225 | 0.0136 | allowed |
| 7.533 | V5 (F p 92%) | C1 (Sn p 62% and F p 18%) | 0.0008, 0.0026, 0.0455 | 0.0016 | 0.0052 | 0.0899 | allowed |
| 7.677 | V6 (F p 90%) | C1 (Sn p 62% and F p 18%) | 0.0000, 0.0257, 0.0014 | 0.0000 | 0.0519 | 0.0029 | allowed |
| 7.704 | V7 (F p 92%) | C1 (Sn p 62% and F p 18%) | 0.0015, 0.0007, 0.0038 | 0.0030 | 0.0015 | 0.0077 | weak |
| 7.743 | V2 (O p 68% and F p 29%) | C2 (Sn p 73% and F p 16%) | 0.0000, 0.0017, 0.0234 | 0.0000 | 0.0034 | 0.0476 | weak |

At (-0.333, 0.25, 0):

| ΔE (eV) | From | To | r² along x, y, z (Å²) | f along x | f along y | f along z | Kind |
| --- | --- | --- | --- | --- | --- | --- | --- |
| 4.885 | V1 (Sn s 42%, F p 37% and Sn p 10%) | C1 (Sn p 72% and F p 11%) | 0.1807, 0.4519, 0.3547 | 0.2316 | 0.5794 | 0.4547 | allowed |
| 5.696 | V1 (Sn s 42%, F p 37% and Sn p 10%) | C2 (Sn p 70% and F p 15%) | 0.0187, 0.3788, 0.0324 | 0.0280 | 0.5663 | 0.0484 | allowed |
| 5.697 | V2 (F p 47%, Sn s 30% and O p 13%) | C1 (Sn p 72% and F p 11%) | 0.3946, 0.0411, 0.0258 | 0.5899 | 0.0615 | 0.0385 | allowed |
| 6.160 | V3 (O p 61% and F p 34%) | C1 (Sn p 72% and F p 11%) | 0.0583, 0.0187, 0.0115 | 0.0942 | 0.0303 | 0.0186 | allowed |
| 6.324 | V1 (Sn s 42%, F p 37% and Sn p 10%) | C3 (Sn p 72% and F p 16%) | 0.0675, 0.0232, 0.0387 | 0.1121 | 0.0386 | 0.0642 | allowed |
| 6.508 | V2 (F p 47%, Sn s 30% and O p 13%) | C2 (Sn p 70% and F p 15%) | 0.3128, 0.0093, 0.0260 | 0.5343 | 0.0159 | 0.0443 | allowed |
| 6.776 | V1 (Sn s 42%, F p 37% and Sn p 10%) | C4 (Sn p 69% and F p 19%) | 0.4035, 0.0811, 0.0077 | 0.7176 | 0.1443 | 0.0137 | allowed |
| 6.971 | V3 (O p 61% and F p 34%) | C2 (Sn p 70% and F p 15%) | 0.0190, 0.0004, 0.0070 | 0.0348 | 0.0008 | 0.0129 | weak |
| 7.136 | V2 (F p 47%, Sn s 30% and O p 13%) | C3 (Sn p 72% and F p 16%) | 0.0182, 0.3083, 0.1604 | 0.0340 | 0.5774 | 0.3004 | allowed |
| 7.163 | V4 (F p 92%) | C1 (Sn p 72% and F p 11%) | 0.0126, 0.0110, 0.0073 | 0.0237 | 0.0206 | 0.0138 | weak |
| 7.289 | V1 (Sn s 42%, F p 37% and Sn p 10%) | C5 (Sn p 65% and F p 17%) | 0.0132, 0.0354, 0.4431 | 0.0253 | 0.0678 | 0.8477 | allowed |
| 7.356 | V5 (F p 86% and O p 11%) | C1 (Sn p 72% and F p 11%) | 0.0175, 0.0131, 0.0078 | 0.0338 | 0.0253 | 0.0150 | weak |

The lowest transition, at (0.429, 0, 0.4), goes from Sn s 42%, F p 37% and Sn p 10% to Sn p 73% and F p 10%. It is allowed, with f = 0.340 along y.

#### The spectrum

These are rows of VASP's imaginary part, every 0.1 eV and then every 0.5, on the 7×5×5 mesh, from just under the gap, before any shift.

```
  frequency dependent IMAGINARY DIELECTRIC FUNCTION (independent particle, no local field effects) density-density
     E(ev)      X         Y         Z        XY        YZ        ZX
    4.600000    0.000000    0.000000    0.000000    0.000000    0.000000    0.000000
    4.700000    0.000000    0.000000    0.000000    0.000000    0.000000    0.000000
    4.800000    0.000000    0.000000    0.000000    0.000000    0.000000    0.000000
    4.900000    0.193055    0.879002    0.811767    0.301074   -0.815535   -0.225146
    5.000000    1.032360    5.719647    5.216693    1.776617   -5.299539   -1.473694
    5.100000    1.277556    4.399486    3.599667    1.565036   -3.811447   -1.206209
    5.200000    1.106361    3.197501    2.383074    1.106129   -2.586560   -0.773085
    5.300000    1.171245    3.493843    1.977496    1.184494   -2.324587   -0.602232
    5.400000    1.253799    3.551216    1.784949    1.056766   -2.153465   -0.416333
    5.500000    1.691305    4.028288    1.807824    1.097815   -2.227682   -0.299718
    5.600000    1.263392    3.741537    1.333352    0.972245   -1.690662   -0.234246
    5.700000    2.926761    4.222059    1.461570    0.751536   -1.584140    0.254558
    5.800000    5.395790    5.612743    2.013879    0.779651   -1.663711    0.922864
    5.900000    4.035331    2.880508    1.392075    0.257971   -0.419180    0.893417
    6.000000    3.379591    1.711584    1.253377    0.170189    0.153502    0.898405
    6.100000    3.490323    2.058799    1.795511    0.092874    0.497233    0.947988
    6.200000    3.705224    3.030704    1.991868    0.127739    0.525930    0.833322
    6.300000    3.939323    2.964017    2.500990   -0.247493    0.672357    0.687941
    6.400000    3.022650    2.581748    2.575942   -0.368651    0.879133    0.482823
    6.500000    2.284727    1.431507    1.668888   -0.182192    0.486157    0.332748
    6.600000    2.879918    1.171018    1.456474   -0.372798    0.476846    0.335266
    6.700000    3.449690    1.588590    1.431112   -0.872778    0.609297    0.283659
    6.800000    3.908554    1.930371    1.809324   -0.994082    1.045097    0.260983
    6.900000    3.442637    3.277554    3.303744   -0.636182    2.551082    0.440232
    7.000000    3.055428    3.674913    3.778527   -0.822958    3.044680    0.192873
    7.100000    2.282203    3.628083    3.025290   -0.719974    2.844443   -0.082168
    7.200000    1.948907    2.610004    2.474251   -0.409356    2.012792    0.097653
    7.300000    2.976741    2.448550    4.065829   -0.612866    2.194414    0.079906
    7.400000    3.667388    2.329556    4.523265   -0.629914    1.991995    0.134673
    7.500000    3.767224    2.459347    4.574839   -0.719579    1.797921   -0.007999
    7.600000    2.924411    2.342547    4.510127   -0.739465    1.749931   -0.331431
    7.700000    2.403472    2.596693    3.561454   -0.670493    1.412455   -0.520249
    7.800000    1.877240    2.101598    2.045790   -0.454539    0.793605   -0.204839
    7.900000    1.630253    1.648735    1.351205   -0.429405    0.413972   -0.063655
    8.000000    1.872926    1.669661    1.647126   -0.557378    0.327684   -0.067636
    8.100000    2.271261    2.095325    2.541261   -0.853983    0.059731   -0.009043
    8.200000    2.638814    1.805389    3.234479   -0.682537    0.394316   -0.405944
    8.300000    2.479006    1.766013    2.557577   -0.535910    0.335062   -0.326112
    8.400000    2.144513    1.522411    2.045748   -0.362717    0.291988   -0.327600
    8.500000    2.045136    1.674190    1.865180   -0.290834    0.130208   -0.144727
    8.600000    2.105315    1.692356    1.960172   -0.223643   -0.084516   -0.064069
    8.700000    1.829751    1.742271    1.922611   -0.150479    0.020712   -0.213285
    8.800000    1.717013    1.481809    1.994325   -0.121977   -0.120857   -0.262600
    8.900000    1.698019    1.360667    2.071770   -0.096344   -0.167169   -0.252011
    9.000000    1.769488    1.259655    2.069250   -0.035276   -0.107124   -0.339754
    9.100000    1.576005    1.176166    2.296312    0.031230   -0.116060   -0.358307
    9.200000    1.584123    1.324666    2.733207    0.114048   -0.214123   -0.558240
    9.300000    1.598139    1.363842    2.902858    0.225459   -0.225363   -0.581040
    9.400000    1.403098    1.215660    2.286353    0.242481   -0.118592   -0.317399
    9.500000    1.169223    1.112077    1.525590    0.177837   -0.041602   -0.090653
    9.600000    1.258164    1.137202    1.480146    0.095367   -0.041078   -0.104279
    9.700000    1.342795    1.406246    1.520553    0.021810    0.048272   -0.118013
    9.800000    1.195298    1.491332    1.386013    0.041486   -0.004054   -0.079126
    9.900000    1.074895    1.232747    1.111315    0.110788   -0.059994   -0.039658
   10.000000    1.048905    1.077251    1.175870    0.088361   -0.077406   -0.081287
   10.100000    0.976999    1.065695    1.105264    0.077255   -0.052516   -0.070075
   10.200000    0.908202    1.120653    1.142593    0.049513   -0.020831   -0.043600
   10.300000    0.894685    1.091782    1.262070   -0.001881   -0.052588    0.029850
   10.400000    0.708916    1.009751    1.062550    0.065097   -0.117314   -0.033893
   10.500000    0.753485    1.122256    1.188346    0.047914   -0.140657   -0.100574
   10.600000    0.668456    1.041491    1.071312   -0.011879   -0.083500   -0.121754
   10.700000    0.690381    1.065499    1.212332    0.014910    0.022694   -0.193599
   10.800000    0.685004    1.089546    0.999558   -0.028589    0.077991   -0.194258
   10.900000    0.717494    1.073946    0.979558   -0.022237    0.042173   -0.162844
   11.000000    0.797075    1.023417    0.872410    0.016756    0.067571   -0.113800
   11.100000    0.852184    1.080746    1.069412    0.085752   -0.036618   -0.144749
   11.200000    0.705835    0.911954    0.866822    0.052835   -0.031185   -0.118449
   11.300000    0.744539    0.799863    0.864256    0.032476   -0.021176   -0.079062
   11.400000    0.757594    0.869682    0.817049    0.039651   -0.000160   -0.009935
   11.500000    0.758720    0.704264    0.996909    0.000312   -0.091775   -0.077538
   11.600000    0.720520    0.829757    1.003587    0.034997   -0.079006    0.020955
   11.700000    0.642236    0.947757    0.744945    0.085514    0.025365    0.030883
   11.800000    0.727506    0.870546    0.737599    0.070060    0.030198    0.040601
   11.900000    0.850251    0.962136    0.896580    0.047082    0.040405   -0.021493
   12.000000    0.767519    0.922589    1.013514   -0.000661   -0.052067    0.001452
   12.100000    0.667561    0.845677    0.975970   -0.020356   -0.037992    0.111318
   12.200000    0.680380    0.887371    1.013835    0.003709   -0.074103    0.164702
   12.300000    0.775377    0.796837    1.088724    0.036230   -0.128327    0.223132
   12.400000    0.744274    0.635931    0.952608    0.023566   -0.122413    0.206296
   12.500000    0.745191    0.620079    0.949840    0.050635   -0.063053    0.253065
   12.600000    0.612147    0.468486    0.795067   -0.035957   -0.092430    0.164494
   12.700000    0.613117    0.535119    0.747055   -0.052647   -0.081539    0.168581
   12.800000    0.773940    0.588606    0.922057   -0.063461   -0.175079    0.285608
   12.900000    0.838971    0.544916    0.782578   -0.036508   -0.112390    0.216922
   13.000000    0.797513    0.522925    0.683976   -0.045466   -0.101570    0.187673
   13.100000    0.924544    0.741372    0.967438   -0.001258   -0.122765    0.224894
   13.200000    0.755307    0.552349    0.675624    0.002008   -0.085214    0.116842
   13.300000    0.782240    0.671800    0.744146    0.023298   -0.104497    0.100062
   13.400000    0.781651    0.763960    0.806703    0.007920   -0.100517    0.096899
   13.500000    0.809117    0.705699    0.735492   -0.026889   -0.097098    0.056535
   13.600000    0.838842    0.626977    0.733244   -0.032093   -0.083081   -0.037290
   13.700000    1.105285    0.800387    1.003508    0.048663   -0.102764    0.084194
   13.800000    1.023744    0.770329    1.042752    0.074325   -0.209812   -0.032785
   13.900000    1.012653    0.794194    1.020104    0.061669   -0.210218   -0.123661
   14.000000    1.016908    0.952922    1.069985    0.028606   -0.334367   -0.080873
   14.100000    1.157303    1.063586    1.290484   -0.029878   -0.376324   -0.001883
   14.200000    1.171984    1.143270    1.246747   -0.060003   -0.325040    0.063596
   14.300000    1.109738    1.043340    1.207323   -0.121034   -0.248418    0.091601
   14.400000    1.192821    1.292188    1.398808   -0.068150   -0.396430    0.122127
   14.500000    1.305907    1.104975    1.182311   -0.019115   -0.249618    0.001391
   14.600000    1.339675    1.087191    1.273153   -0.112066   -0.265486    0.106999
   14.700000    1.235447    1.188256    1.251445   -0.102708   -0.205733    0.050306
   14.800000    1.249673    1.100487    1.346305    0.014710   -0.073397    0.061446
   15.000000    1.244727    1.081666    1.229469    0.003674   -0.185839    0.029653
   15.500000    1.262457    1.583364    1.512999    0.063743   -0.151632    0.158343
   16.000000    1.323389    1.351936    1.258145    0.096922   -0.117447    0.000185
   16.500000    1.485257    1.348484    1.255229    0.074373    0.046661   -0.010558
   17.000000    1.542441    1.513067    1.414759    0.003952    0.045443    0.089230
   17.500000    1.539178    1.350572    1.464326    0.007286    0.116037    0.029270
   18.000000    1.463120    1.311037    1.430275    0.082341    0.125325   -0.011237
   18.500000    1.452187    1.355123    1.559470    0.026247    0.095672   -0.041943
   19.000000    1.365320    1.349875    1.384916   -0.030063    0.149736    0.013385
   19.500000    1.400315    1.510424    1.349916    0.051069   -0.058839   -0.113695
   20.000000    1.114287    1.256709    1.091562    0.056116   -0.029075   -0.068474
   20.500000    1.172154    1.315578    1.143196   -0.023952   -0.015676   -0.024106
   21.000000    1.080437    1.158908    1.024295   -0.003004    0.023164   -0.092521
   21.500000    0.978466    1.211063    1.053750   -0.031954   -0.020453   -0.014724
   22.000000    0.953832    1.131044    0.935796    0.003797    0.055365   -0.019000
   22.500000    0.918889    1.097072    0.902070    0.028990    0.049085    0.030494
   23.000000    0.764278    0.891843    0.697646   -0.026904    0.043600   -0.002678
   23.500000    0.794190    0.840472    0.748952    0.025928   -0.011951    0.011586
   24.000000    0.714351    0.710798    0.650123   -0.001260    0.010989    0.020030
```

Every transition under 30 eV was moved up by the 0.728 eV that brings the gap to HSE06's, with its dipole kept, and ε₁ was found again. That takes the mean static permittivity from 2.85 to 2.72, with principal values from 2.67 to 2.81.

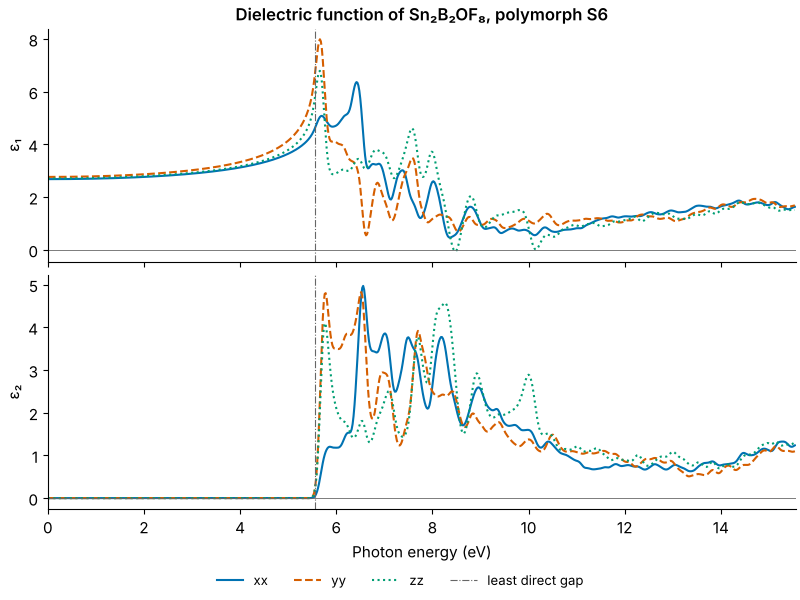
The real (top) and imaginary (bottom) diagonal parts of the dielectric tensor from independent transitions in r²SCAN+rVV10, moved up by 0.73 eV to HSE06's gap, smoothed by 0.05 eV.

The table gives the tensor that results, in the axes above, each value as a mean over 0.02 eV. The complex index is n + ik = √ε, the absorption coefficient is α = 4πk/λ, and the reflectance face on is |(√ε − 1)/(√ε + 1)|². In the table n, k and α are those of the mean of the tensor's diagonal, and R is the mean over its three principal polarisations.

| Energy (eV) | ε₁ xx | ε₁ yy | ε₁ zz | ε₁ xy | ε₁ xz | ε₁ yz | ε₂ xx | ε₂ yy | ε₂ zz | ε₂ xy | ε₂ xz | ε₂ yz | n | k | α (1/µm) | R (%) |
| --- | --- | --- | --- | --- | --- | --- | --- | --- | --- | --- | --- | --- | --- | --- | --- | --- |
| 0.0 | 2.68 | 2.77 | 2.71 | 0.02 | -0.01 | -0.06 | 0.00 | 0.00 | 0.00 | 0.00 | 0.00 | 0.00 | 1.649 | 0.000 | 0.00 | 6.0 |
| 0.5 | 2.69 | 2.77 | 2.71 | 0.02 | -0.01 | -0.06 | 0.00 | 0.00 | 0.00 | 0.00 | 0.00 | 0.00 | 1.650 | 0.000 | 0.00 | 6.0 |
| 1.0 | 2.70 | 2.79 | 2.73 | 0.02 | -0.01 | -0.06 | 0.00 | 0.00 | 0.00 | 0.00 | 0.00 | 0.00 | 1.655 | 0.000 | 0.00 | 6.1 |
| 1.5 | 2.73 | 2.82 | 2.75 | 0.02 | -0.02 | -0.07 | 0.00 | 0.00 | 0.00 | 0.00 | 0.00 | 0.00 | 1.663 | 0.000 | 0.00 | 6.2 |
| 2.0 | 2.76 | 2.87 | 2.79 | 0.03 | -0.02 | -0.07 | 0.00 | 0.00 | 0.00 | 0.00 | 0.00 | 0.00 | 1.676 | 0.000 | 0.00 | 6.4 |
| 2.5 | 2.82 | 2.93 | 2.85 | 0.03 | -0.02 | -0.09 | 0.00 | 0.00 | 0.00 | 0.00 | 0.00 | 0.00 | 1.693 | 0.000 | 0.00 | 6.6 |
| 3.0 | 2.89 | 3.02 | 2.92 | 0.04 | -0.02 | -0.11 | 0.00 | 0.00 | 0.00 | 0.00 | 0.00 | 0.00 | 1.716 | 0.000 | 0.00 | 6.9 |
| 3.5 | 2.99 | 3.15 | 3.02 | 0.05 | -0.02 | -0.13 | 0.00 | 0.00 | 0.00 | 0.00 | 0.00 | 0.00 | 1.747 | 0.000 | 0.00 | 7.4 |
| 4.0 | 3.12 | 3.33 | 3.17 | 0.07 | -0.03 | -0.19 | 0.00 | 0.00 | 0.00 | 0.00 | 0.00 | 0.00 | 1.791 | 0.000 | 0.00 | 8.0 |
| 4.5 | 3.32 | 3.61 | 3.39 | 0.12 | -0.05 | -0.28 | 0.00 | 0.00 | 0.00 | 0.00 | 0.00 | 0.00 | 1.855 | 0.000 | 0.00 | 9.0 |
| 4.6 | 3.37 | 3.69 | 3.45 | 0.13 | -0.05 | -0.31 | 0.00 | 0.00 | 0.00 | 0.00 | 0.00 | 0.00 | 1.872 | 0.000 | 0.00 | 9.2 |
| 4.7 | 3.43 | 3.78 | 3.52 | 0.14 | -0.06 | -0.35 | 0.00 | 0.00 | 0.00 | 0.00 | 0.00 | 0.00 | 1.891 | 0.000 | 0.00 | 9.5 |
| 4.8 | 3.49 | 3.88 | 3.59 | 0.16 | -0.07 | -0.39 | 0.00 | 0.00 | 0.00 | 0.00 | 0.00 | 0.00 | 1.912 | 0.000 | 0.00 | 9.8 |
| 4.9 | 3.56 | 4.00 | 3.68 | 0.18 | -0.08 | -0.44 | 0.00 | 0.00 | 0.00 | 0.00 | 0.00 | 0.00 | 1.936 | 0.000 | 0.00 | 10.1 |
| 5.0 | 3.64 | 4.14 | 3.79 | 0.21 | -0.09 | -0.51 | 0.00 | 0.00 | 0.00 | 0.00 | 0.00 | 0.00 | 1.964 | 0.000 | 0.00 | 10.5 |
| 5.1 | 3.74 | 4.31 | 3.91 | 0.25 | -0.11 | -0.60 | 0.00 | 0.00 | 0.00 | 0.00 | 0.00 | 0.00 | 1.996 | 0.000 | 0.00 | 11.0 |
| 5.2 | 3.84 | 4.52 | 4.07 | 0.30 | -0.13 | -0.71 | 0.00 | 0.00 | 0.00 | 0.00 | 0.00 | 0.00 | 2.036 | 0.000 | 0.00 | 11.5 |
| 5.3 | 3.97 | 4.79 | 4.28 | 0.36 | -0.17 | -0.88 | 0.00 | 0.00 | 0.00 | 0.00 | 0.00 | 0.00 | 2.086 | 0.000 | 0.00 | 12.2 |
| 5.4 | 4.14 | 5.18 | 4.58 | 0.46 | -0.23 | -1.13 | 0.00 | 0.00 | 0.00 | 0.00 | 0.00 | 0.00 | 2.153 | 0.000 | 0.00 | 13.1 |
| 5.5 | 4.37 | 5.82 | 5.08 | 0.64 | -0.35 | -1.59 | 0.00 | 0.00 | 0.00 | 0.00 | 0.00 | 0.00 | 2.256 | 0.000 | 0.00 | 14.4 |
| 5.6 | 4.82 | 7.41 | 6.41 | 1.13 | -0.70 | -2.90 | 0.07 | 0.30 | 0.30 | 0.10 | -0.07 | -0.29 | 2.493 | 0.044 | 2.50 | 17.1 |
| 5.7 | 5.21 | 8.55 | 7.24 | 1.43 | -0.92 | -3.72 | 0.73 | 3.99 | 3.55 | 1.24 | -0.99 | -3.65 | 2.695 | 0.511 | 29.53 | 20.4 |
| 5.8 | 4.89 | 4.55 | 3.47 | 0.27 | 0.14 | 0.23 | 1.13 | 4.74 | 3.95 | 1.55 | -1.21 | -4.17 | 2.203 | 0.743 | 43.68 | 20.2 |
| 5.9 | 4.62 | 3.98 | 2.80 | -0.16 | 0.58 | 1.01 | 1.16 | 3.44 | 2.62 | 1.22 | -0.88 | -2.83 | 2.037 | 0.591 | 35.35 | 18.3 |
| 6.0 | 4.68 | 4.06 | 2.90 | -0.30 | 0.71 | 1.08 | 1.19 | 3.54 | 2.08 | 1.24 | -0.67 | -2.42 | 2.046 | 0.555 | 33.74 | 17.9 |
| 6.1 | 4.93 | 4.02 | 3.03 | -0.43 | 0.79 | 1.18 | 1.19 | 3.46 | 1.81 | 1.06 | -0.45 | -2.16 | 2.064 | 0.522 | 32.28 | 17.8 |
| 6.2 | 5.17 | 3.79 | 3.05 | -0.57 | 0.88 | 1.44 | 1.57 | 4.03 | 1.84 | 1.08 | -0.33 | -2.28 | 2.087 | 0.594 | 37.35 | 19.1 |
| 6.3 | 5.18 | 3.33 | 2.95 | -0.72 | 0.86 | 1.90 | 1.45 | 3.74 | 1.46 | 0.95 | -0.16 | -1.81 | 2.029 | 0.546 | 34.88 | 18.9 |
| 6.4 | 6.51 | 3.31 | 3.39 | -0.94 | 1.26 | 1.97 | 2.42 | 4.14 | 1.42 | 0.81 | 0.10 | -1.64 | 2.185 | 0.608 | 39.47 | 20.8 |
| 6.5 | 6.17 | 2.86 | 3.54 | -0.95 | 1.19 | 2.28 | 4.59 | 4.88 | 1.81 | 0.67 | 0.75 | -1.59 | 2.216 | 0.848 | 55.89 | 23.4 |
| 6.6 | 3.12 | 0.07 | 2.90 | -1.28 | 0.48 | 3.12 | 5.09 | 3.71 | 1.63 | 0.28 | 1.02 | -0.75 | 1.740 | 1.000 | 66.86 | 28.0 |
| 6.7 | 3.25 | 1.15 | 3.42 | -1.03 | 0.38 | 2.70 | 3.41 | 1.85 | 1.20 | 0.16 | 0.87 | 0.05 | 1.730 | 0.623 | 42.28 | 23.2 |
| 6.8 | 3.26 | 2.40 | 3.86 | -1.02 | 0.13 | 2.36 | 3.57 | 1.84 | 1.62 | 0.13 | 0.96 | 0.41 | 1.887 | 0.621 | 42.81 | 16.3 |
| 6.9 | 3.45 | 2.48 | 3.71 | -1.02 | -0.10 | 2.04 | 3.45 | 3.11 | 2.00 | 0.13 | 0.85 | 0.49 | 1.938 | 0.736 | 51.49 | 17.2 |
| 7.0 | 2.83 | 1.93 | 3.73 | -1.22 | -0.31 | 1.95 | 3.92 | 2.89 | 2.25 | -0.16 | 0.73 | 0.58 | 1.867 | 0.809 | 57.43 | 18.4 |
| 7.1 | 1.82 | 1.30 | 3.23 | -0.89 | -0.36 | 1.79 | 3.79 | 2.97 | 2.68 | -0.65 | 0.42 | 0.92 | 1.719 | 0.916 | 65.92 | 19.5 |
| 7.2 | 2.23 | 1.06 | 2.49 | -0.88 | -0.39 | 1.34 | 2.30 | 1.69 | 2.03 | -0.11 | 0.39 | 0.67 | 1.535 | 0.654 | 47.73 | 14.2 |
| 7.3 | 2.97 | 1.99 | 3.03 | -1.00 | -0.31 | 1.62 | 2.70 | 1.10 | 1.47 | -0.33 | 0.34 | 0.49 | 1.710 | 0.514 | 38.01 | 11.3 |
| 7.4 | 3.14 | 2.80 | 3.56 | -1.20 | -0.35 | 1.98 | 3.13 | 1.35 | 1.40 | -0.60 | 0.32 | 0.51 | 1.856 | 0.528 | 39.57 | 12.4 |
| 7.5 | 2.27 | 3.03 | 4.26 | -0.51 | -0.26 | 2.38 | 3.88 | 1.82 | 1.59 | -1.02 | 0.22 | 0.88 | 1.897 | 0.641 | 48.70 | 14.2 |
| 7.6 | 1.82 | 3.70 | 4.75 | -0.44 | -0.35 | 2.77 | 3.45 | 3.17 | 3.13 | -0.62 | 0.45 | 2.38 | 2.019 | 0.805 | 62.00 | 16.3 |
| 7.7 | 1.21 | 2.18 | 3.41 | -0.35 | -0.55 | 1.25 | 3.41 | 4.80 | 4.48 | -0.94 | 0.19 | 3.87 | 1.880 | 1.126 | 87.85 | 18.9 |
| 7.8 | 1.28 | 1.62 | 2.76 | -0.12 | -0.47 | 0.42 | 2.39 | 3.56 | 3.07 | -0.81 | -0.09 | 2.81 | 1.649 | 0.911 | 72.03 | 15.0 |
| 7.9 | 1.87 | 0.92 | 3.13 | -0.09 | -0.28 | -0.21 | 1.95 | 2.77 | 2.38 | -0.45 | 0.06 | 2.12 | 1.589 | 0.745 | 59.63 | 13.0 |
| 8.0 | 2.80 | 1.20 | 4.00 | -0.33 | -0.37 | -0.08 | 2.60 | 2.50 | 3.63 | -0.55 | 0.09 | 2.17 | 1.819 | 0.799 | 64.82 | 14.7 |
| 8.1 | 2.31 | 1.29 | 2.93 | -0.23 | -0.40 | -0.47 | 3.54 | 2.36 | 4.55 | -0.60 | 0.16 | 2.04 | 1.773 | 0.983 | 80.68 | 17.4 |
| 8.2 | 1.37 | 1.35 | 2.25 | -0.17 | -0.50 | -0.67 | 3.94 | 2.51 | 4.47 | -0.74 | -0.01 | 1.80 | 1.682 | 1.082 | 89.95 | 19.2 |
| 8.3 | 0.44 | 1.25 | 1.22 | -0.03 | -0.70 | -0.82 | 3.40 | 2.34 | 4.63 | -0.77 | -0.13 | 1.73 | 1.511 | 1.145 | 96.29 | 20.5 |
| 8.4 | 0.50 | 1.17 | 0.18 | 0.11 | -0.35 | -1.30 | 2.52 | 2.57 | 3.88 | -0.71 | -0.53 | 1.56 | 1.355 | 1.103 | 93.89 | 20.2 |
| 8.5 | 0.55 | 0.65 | -0.23 | 0.20 | 0.01 | -1.50 | 2.09 | 2.34 | 2.43 | -0.53 | -0.31 | 0.95 | 1.147 | 0.997 | 85.92 | 19.5 |
| 8.6 | 0.98 | 0.73 | 0.63 | 0.09 | -0.07 | -1.33 | 1.70 | 1.77 | 1.49 | -0.46 | -0.09 | 0.52 | 1.141 | 0.723 | 63.05 | 14.6 |
| 8.7 | 1.51 | 1.15 | 1.70 | -0.05 | -0.16 | -1.08 | 1.75 | 1.60 | 1.58 | -0.48 | -0.08 | 0.34 | 1.351 | 0.608 | 53.64 | 10.6 |
| 8.8 | 1.67 | 1.32 | 2.18 | 0.01 | -0.32 | -0.85 | 2.21 | 2.02 | 2.33 | -0.83 | 0.03 | 0.08 | 1.501 | 0.727 | 64.86 | 12.1 |
| 8.9 | 1.47 | 0.91 | 1.74 | 0.40 | -0.39 | -0.60 | 2.57 | 1.93 | 3.11 | -0.77 | -0.29 | 0.29 | 1.460 | 0.869 | 78.37 | 14.3 |
| 9.0 | 0.96 | 1.00 | 0.93 | 0.48 | -0.17 | -0.69 | 2.65 | 1.79 | 2.72 | -0.57 | -0.33 | 0.33 | 1.329 | 0.897 | 81.84 | 15.2 |
| 9.1 | 0.76 | 0.99 | 0.80 | 0.48 | -0.10 | -0.75 | 2.19 | 1.54 | 2.17 | -0.37 | -0.32 | 0.31 | 1.223 | 0.804 | 74.14 | 13.7 |
| 9.2 | 0.83 | 1.22 | 1.05 | 0.49 | 0.05 | -0.85 | 2.10 | 1.55 | 1.92 | -0.32 | -0.24 | 0.20 | 1.256 | 0.738 | 68.86 | 12.7 |
| 9.3 | 0.92 | 1.14 | 1.34 | 0.46 | -0.08 | -0.77 | 2.06 | 1.68 | 1.87 | -0.23 | -0.08 | -0.03 | 1.289 | 0.726 | 68.43 | 12.1 |
| 9.4 | 0.54 | 0.93 | 1.26 | 0.45 | -0.20 | -0.56 | 2.03 | 1.84 | 1.96 | -0.19 | -0.19 | -0.02 | 1.235 | 0.786 | 74.92 | 13.3 |
| 9.5 | 0.70 | 0.80 | 1.39 | 0.46 | -0.18 | -0.62 | 1.75 | 1.54 | 1.97 | -0.16 | -0.25 | -0.08 | 1.217 | 0.721 | 69.41 | 12.0 |
| 9.6 | 0.83 | 0.85 | 1.46 | 0.40 | -0.18 | -0.50 | 1.69 | 1.40 | 2.01 | -0.08 | -0.22 | -0.15 | 1.233 | 0.688 | 66.95 | 10.7 |
| 9.7 | 0.84 | 0.94 | 1.43 | 0.44 | -0.16 | -0.39 | 1.71 | 1.26 | 2.07 | -0.06 | -0.34 | -0.13 | 1.238 | 0.679 | 66.77 | 10.2 |
| 9.8 | 0.69 | 1.05 | 1.53 | 0.44 | -0.11 | -0.42 | 1.62 | 1.19 | 2.25 | 0.01 | -0.36 | -0.10 | 1.245 | 0.677 | 67.23 | 10.2 |
| 9.9 | 0.78 | 1.20 | 1.52 | 0.43 | -0.16 | -0.39 | 1.60 | 1.30 | 2.58 | 0.08 | -0.48 | -0.20 | 1.291 | 0.707 | 70.93 | 10.6 |
| 10.0 | 0.72 | 1.09 | 0.82 | 0.34 | 0.17 | -0.26 | 1.60 | 1.40 | 3.02 | 0.24 | -0.66 | -0.26 | 1.238 | 0.811 | 82.15 | 12.3 |
| 10.1 | 0.51 | 0.95 | 0.01 | 0.22 | 0.41 | -0.13 | 1.49 | 1.31 | 2.57 | 0.24 | -0.41 | -0.16 | 1.084 | 0.826 | 84.60 | 13.6 |
| 10.2 | 0.62 | 1.10 | 0.05 | 0.12 | 0.35 | -0.14 | 1.19 | 1.11 | 1.63 | 0.20 | -0.12 | -0.05 | 1.006 | 0.650 | 67.17 | 10.8 |
| 10.3 | 0.87 | 1.28 | 0.49 | 0.05 | 0.22 | -0.17 | 1.17 | 1.05 | 1.45 | 0.12 | -0.10 | -0.03 | 1.093 | 0.561 | 58.53 | 7.7 |
| 10.4 | 0.81 | 1.42 | 0.59 | 0.05 | 0.17 | -0.16 | 1.39 | 1.31 | 1.55 | 0.05 | -0.08 | 0.04 | 1.148 | 0.616 | 64.96 | 8.8 |
| 10.5 | 0.67 | 1.15 | 0.48 | 0.13 | 0.21 | -0.23 | 1.25 | 1.54 | 1.48 | 0.04 | -0.11 | 0.01 | 1.092 | 0.653 | 69.51 | 9.9 |
| 10.6 | 0.67 | 0.90 | 0.53 | 0.15 | 0.15 | -0.25 | 1.13 | 1.34 | 1.18 | 0.09 | -0.04 | -0.05 | 1.027 | 0.593 | 63.76 | 8.7 |
| 10.7 | 0.76 | 0.95 | 0.80 | 0.08 | 0.12 | -0.20 | 1.02 | 1.14 | 1.12 | 0.09 | -0.06 | -0.07 | 1.052 | 0.520 | 56.42 | 6.4 |
| 10.8 | 0.76 | 1.07 | 0.81 | 0.05 | 0.12 | -0.16 | 1.02 | 1.11 | 1.17 | 0.09 | -0.08 | -0.07 | 1.071 | 0.514 | 56.29 | 6.2 |
| 10.9 | 0.78 | 1.12 | 0.92 | 0.03 | 0.14 | -0.17 | 0.94 | 1.13 | 1.15 | 0.06 | -0.05 | -0.01 | 1.088 | 0.493 | 54.48 | 5.7 |
| 11.0 | 0.84 | 1.12 | 0.95 | 0.04 | 0.13 | -0.19 | 0.85 | 1.06 | 1.23 | 0.02 | 0.00 | -0.06 | 1.095 | 0.479 | 53.43 | 5.3 |
| 11.1 | 0.77 | 1.12 | 0.84 | 0.09 | 0.01 | -0.19 | 0.81 | 1.04 | 1.14 | 0.04 | 0.00 | -0.11 | 1.063 | 0.467 | 52.53 | 5.2 |
| 11.2 | 0.98 | 1.22 | 1.03 | 0.01 | 0.00 | -0.13 | 0.70 | 1.07 | 1.12 | 0.08 | -0.08 | -0.13 | 1.123 | 0.429 | 48.68 | 4.3 |
| 11.3 | 1.01 | 1.16 | 0.99 | 0.01 | 0.02 | -0.05 | 0.65 | 1.03 | 1.05 | 0.01 | -0.12 | -0.09 | 1.105 | 0.413 | 47.33 | 4.0 |
| 11.4 | 1.11 | 1.20 | 1.01 | 0.04 | 0.01 | 0.00 | 0.67 | 1.03 | 1.18 | 0.02 | -0.15 | -0.01 | 1.134 | 0.424 | 48.98 | 4.3 |
| 11.5 | 1.16 | 1.18 | 0.84 | 0.03 | 0.11 | -0.08 | 0.69 | 1.09 | 1.09 | -0.02 | -0.21 | 0.09 | 1.115 | 0.429 | 50.02 | 4.6 |
| 11.6 | 1.19 | 1.11 | 0.91 | 0.07 | 0.17 | -0.13 | 0.78 | 1.15 | 1.06 | -0.01 | -0.20 | 0.04 | 1.125 | 0.442 | 52.00 | 4.9 |
| 11.7 | 1.30 | 1.11 | 1.00 | 0.11 | 0.17 | -0.16 | 0.71 | 1.01 | 0.85 | 0.00 | -0.11 | 0.08 | 1.131 | 0.380 | 45.05 | 3.9 |
| 11.8 | 1.27 | 1.10 | 1.14 | 0.10 | 0.14 | -0.23 | 0.80 | 1.07 | 0.95 | 0.07 | -0.12 | 0.02 | 1.156 | 0.407 | 48.69 | 4.3 |
| 11.9 | 1.20 | 1.02 | 1.07 | 0.04 | 0.21 | -0.14 | 0.72 | 0.94 | 0.86 | 0.05 | -0.13 | -0.06 | 1.114 | 0.379 | 45.67 | 3.7 |
| 12.0 | 1.26 | 1.06 | 1.10 | 0.03 | 0.26 | -0.14 | 0.77 | 0.83 | 0.90 | 0.04 | -0.12 | -0.03 | 1.130 | 0.369 | 44.90 | 3.7 |
| 12.1 | 1.24 | 1.13 | 1.13 | 0.03 | 0.24 | -0.17 | 0.80 | 0.91 | 0.85 | 0.05 | -0.02 | 0.01 | 1.143 | 0.372 | 45.59 | 3.7 |
| 12.2 | 1.30 | 1.17 | 1.31 | 0.03 | 0.19 | -0.20 | 0.73 | 0.70 | 0.92 | 0.00 | -0.05 | -0.07 | 1.171 | 0.336 | 41.50 | 3.1 |
| 12.3 | 1.27 | 1.33 | 1.11 | 0.06 | 0.28 | -0.09 | 0.74 | 0.78 | 1.08 | 0.02 | -0.04 | -0.12 | 1.172 | 0.370 | 46.14 | 3.7 |
| 12.4 | 1.32 | 1.36 | 1.09 | 0.08 | 0.22 | -0.07 | 0.64 | 0.88 | 0.78 | 0.06 | 0.02 | 0.01 | 1.168 | 0.328 | 41.19 | 3.0 |
| 12.5 | 1.43 | 1.24 | 1.26 | 0.00 | 0.21 | -0.13 | 0.70 | 0.89 | 0.74 | 0.09 | 0.03 | 0.04 | 1.189 | 0.327 | 41.44 | 3.1 |
| 12.6 | 1.43 | 1.28 | 1.41 | -0.02 | 0.17 | -0.17 | 0.83 | 0.95 | 0.85 | 0.06 | 0.02 | 0.04 | 1.226 | 0.358 | 45.72 | 3.7 |
| 12.7 | 1.35 | 1.19 | 1.43 | -0.04 | 0.25 | -0.23 | 0.76 | 0.93 | 0.94 | 0.01 | -0.01 | -0.01 | 1.206 | 0.363 | 46.73 | 3.8 |
| 12.8 | 1.35 | 1.20 | 1.33 | -0.01 | 0.29 | -0.19 | 0.69 | 0.83 | 0.98 | -0.02 | 0.09 | -0.04 | 1.191 | 0.349 | 45.25 | 3.4 |
| 12.9 | 1.47 | 1.26 | 1.40 | 0.02 | 0.27 | -0.21 | 0.66 | 0.84 | 0.97 | -0.01 | 0.14 | -0.07 | 1.220 | 0.338 | 44.19 | 3.4 |
| 13.0 | 1.49 | 1.09 | 1.27 | 0.02 | 0.21 | -0.21 | 0.77 | 0.87 | 1.15 | 0.04 | 0.23 | -0.10 | 1.196 | 0.389 | 51.31 | 4.0 |
| 13.1 | 1.40 | 1.08 | 1.16 | 0.00 | 0.15 | -0.14 | 0.77 | 0.70 | 0.98 | 0.02 | 0.21 | -0.13 | 1.158 | 0.353 | 46.86 | 3.2 |
| 13.2 | 1.45 | 1.16 | 1.19 | -0.01 | 0.13 | -0.12 | 0.71 | 0.63 | 0.95 | 0.03 | 0.23 | -0.09 | 1.173 | 0.325 | 43.45 | 2.9 |
| 13.3 | 1.45 | 1.22 | 1.16 | -0.05 | 0.06 | -0.15 | 0.63 | 0.49 | 0.82 | -0.02 | 0.18 | -0.09 | 1.164 | 0.278 | 37.41 | 2.2 |
| 13.4 | 1.56 | 1.38 | 1.28 | -0.02 | 0.09 | -0.16 | 0.63 | 0.56 | 0.76 | -0.04 | 0.17 | -0.06 | 1.215 | 0.268 | 36.39 | 2.4 |
| 13.5 | 1.70 | 1.45 | 1.42 | 0.01 | 0.11 | -0.18 | 0.71 | 0.57 | 0.84 | -0.06 | 0.24 | -0.15 | 1.265 | 0.279 | 38.21 | 2.9 |
| 13.6 | 1.69 | 1.45 | 1.28 | 0.03 | -0.01 | -0.10 | 0.79 | 0.55 | 0.79 | -0.03 | 0.22 | -0.12 | 1.247 | 0.284 | 39.15 | 2.8 |
| 13.7 | 1.61 | 1.54 | 1.38 | 0.05 | -0.03 | -0.12 | 0.83 | 0.52 | 0.68 | -0.05 | 0.21 | -0.10 | 1.258 | 0.269 | 37.38 | 2.8 |
| 13.8 | 1.66 | 1.64 | 1.52 | 0.06 | -0.04 | -0.11 | 0.88 | 0.68 | 0.90 | -0.01 | 0.21 | -0.13 | 1.305 | 0.314 | 43.87 | 3.6 |
| 13.9 | 1.54 | 1.52 | 1.31 | 0.05 | -0.12 | -0.10 | 0.80 | 0.60 | 0.74 | 0.00 | 0.14 | -0.09 | 1.242 | 0.288 | 40.61 | 2.9 |
| 14.0 | 1.67 | 1.74 | 1.56 | 0.04 | -0.08 | -0.14 | 0.76 | 0.58 | 0.68 | 0.01 | 0.10 | -0.09 | 1.312 | 0.257 | 36.41 | 3.1 |
| 14.1 | 1.67 | 1.70 | 1.55 | 0.01 | -0.10 | -0.12 | 0.78 | 0.75 | 0.80 | 0.02 | 0.10 | -0.11 | 1.315 | 0.295 | 42.18 | 3.4 |
| 14.2 | 1.74 | 1.61 | 1.54 | 0.01 | -0.12 | -0.13 | 0.81 | 0.80 | 0.77 | -0.03 | 0.08 | -0.11 | 1.312 | 0.303 | 43.59 | 3.5 |
| 14.3 | 1.82 | 1.68 | 1.69 | 0.05 | -0.11 | -0.14 | 0.81 | 0.62 | 0.71 | -0.03 | -0.02 | -0.09 | 1.342 | 0.265 | 38.46 | 3.4 |
| 14.4 | 1.90 | 1.83 | 1.85 | 0.09 | -0.01 | -0.20 | 0.99 | 0.72 | 0.88 | 0.02 | 0.02 | -0.09 | 1.399 | 0.309 | 45.05 | 4.4 |
| 14.5 | 1.70 | 1.78 | 1.77 | 0.05 | -0.12 | -0.23 | 1.06 | 0.78 | 1.00 | 0.06 | 0.00 | -0.18 | 1.368 | 0.347 | 50.99 | 4.5 |
| 14.6 | 1.74 | 1.87 | 1.72 | -0.01 | -0.07 | -0.19 | 0.99 | 0.76 | 0.99 | 0.07 | -0.10 | -0.20 | 1.374 | 0.333 | 49.22 | 4.4 |
| 14.7 | 1.78 | 1.95 | 1.78 | -0.04 | 0.06 | -0.22 | 1.01 | 0.92 | 1.07 | 0.04 | -0.12 | -0.30 | 1.401 | 0.356 | 53.08 | 4.9 |
| 14.8 | 1.81 | 1.91 | 1.81 | -0.08 | 0.12 | -0.12 | 1.10 | 1.01 | 1.20 | 0.00 | -0.03 | -0.35 | 1.414 | 0.391 | 58.60 | 5.5 |
| 14.9 | 1.72 | 1.82 | 1.69 | -0.05 | 0.12 | -0.04 | 1.18 | 1.16 | 1.23 | -0.06 | 0.04 | -0.32 | 1.388 | 0.429 | 64.78 | 5.7 |
| 15.0 | 1.68 | 1.76 | 1.54 | -0.02 | 0.07 | 0.04 | 1.14 | 1.08 | 1.36 | -0.13 | 0.11 | -0.32 | 1.361 | 0.439 | 66.72 | 5.7 |
| 15.1 | 1.86 | 1.86 | 1.70 | 0.06 | 0.02 | -0.06 | 1.09 | 1.20 | 1.31 | -0.09 | 0.16 | -0.34 | 1.409 | 0.425 | 65.01 | 5.9 |
| 15.2 | 1.71 | 1.58 | 1.41 | 0.05 | -0.04 | 0.13 | 1.35 | 1.17 | 1.27 | -0.03 | 0.03 | -0.28 | 1.338 | 0.471 | 72.63 | 6.1 |
| 15.3 | 1.63 | 1.65 | 1.56 | 0.00 | 0.08 | 0.10 | 1.32 | 1.09 | 1.25 | -0.08 | 0.05 | -0.25 | 1.349 | 0.453 | 70.23 | 5.8 |
| 15.4 | 1.50 | 1.67 | 1.48 | 0.10 | -0.06 | 0.18 | 1.23 | 1.10 | 1.22 | -0.09 | 0.08 | -0.21 | 1.323 | 0.447 | 69.84 | 5.7 |
| 15.5 | 1.64 | 1.69 | 1.55 | 0.12 | 0.00 | 0.16 | 1.18 | 1.05 | 1.26 | -0.01 | 0.03 | -0.11 | 1.347 | 0.431 | 67.77 | 5.5 |
| 16.0 | 1.52 | 1.80 | 1.41 | 0.01 | -0.02 | 0.10 | 1.29 | 1.29 | 1.31 | -0.03 | 0.09 | -0.18 | 1.345 | 0.482 | 78.20 | 6.2 |
| 16.5 | 1.51 | 1.44 | 1.45 | -0.02 | -0.06 | 0.12 | 1.24 | 1.54 | 1.51 | -0.01 | 0.03 | -0.24 | 1.325 | 0.539 | 90.11 | 7.0 |
| 17.0 | 1.47 | 1.41 | 1.21 | 0.05 | 0.03 | 0.20 | 1.26 | 1.32 | 1.38 | 0.03 | 0.07 | -0.01 | 1.277 | 0.517 | 89.13 | 6.5 |
| 17.5 | 1.24 | 1.23 | 1.19 | -0.02 | -0.07 | 0.13 | 1.53 | 1.54 | 1.37 | 0.00 | 0.07 | 0.00 | 1.253 | 0.590 | 104.66 | 7.6 |
| 18.0 | 1.24 | 1.00 | 1.14 | 0.01 | -0.16 | 0.12 | 1.48 | 1.45 | 1.34 | 0.06 | 0.07 | 0.07 | 1.213 | 0.586 | 106.86 | 7.6 |
| 18.5 | 1.06 | 1.12 | 1.05 | 0.05 | -0.09 | 0.08 | 1.66 | 1.36 | 1.49 | 0.10 | 0.04 | 0.22 | 1.209 | 0.622 | 116.66 | 8.2 |
| 19.0 | 0.89 | 1.10 | 1.03 | -0.02 | -0.04 | 0.00 | 1.44 | 1.29 | 1.54 | 0.09 | 0.02 | 0.09 | 1.172 | 0.606 | 116.71 | 7.8 |
| 19.5 | 0.91 | 1.13 | 0.84 | -0.02 | -0.10 | -0.03 | 1.50 | 1.29 | 1.47 | 0.01 | -0.04 | 0.03 | 1.157 | 0.613 | 121.18 | 8.1 |
| 20.0 | 0.69 | 0.91 | 0.59 | 0.02 | -0.10 | -0.11 | 1.39 | 1.51 | 1.31 | 0.01 | -0.13 | 0.07 | 1.074 | 0.653 | 132.39 | 9.3 |
| 20.5 | 0.69 | 0.92 | 0.77 | 0.01 | -0.03 | -0.08 | 1.21 | 1.39 | 1.20 | 0.05 | -0.10 | -0.05 | 1.068 | 0.593 | 123.18 | 7.8 |
| 21.0 | 0.62 | 0.67 | 0.55 | -0.05 | 0.02 | 0.00 | 1.18 | 1.38 | 1.18 | 0.08 | -0.12 | -0.12 | 1.000 | 0.622 | 132.36 | 8.8 |
| 21.5 | 0.64 | 0.73 | 0.60 | -0.03 | 0.01 | 0.03 | 1.11 | 1.29 | 1.10 | -0.03 | -0.10 | -0.01 | 0.999 | 0.585 | 127.49 | 7.9 |
| 22.0 | 0.43 | 0.50 | 0.46 | -0.02 | 0.07 | 0.03 | 1.04 | 1.22 | 1.09 | -0.01 | -0.07 | -0.02 | 0.915 | 0.611 | 136.16 | 9.4 |
| 22.5 | 0.54 | 0.55 | 0.50 | 0.00 | 0.05 | 0.08 | 0.96 | 1.20 | 1.02 | -0.05 | -0.03 | 0.05 | 0.927 | 0.572 | 130.51 | 8.3 |
| 23.0 | 0.53 | 0.45 | 0.44 | 0.03 | 0.04 | 0.00 | 0.92 | 1.09 | 0.92 | 0.02 | 0.00 | 0.06 | 0.882 | 0.555 | 129.33 | 8.4 |
| 23.5 | 0.48 | 0.33 | 0.40 | -0.02 | 0.04 | -0.02 | 0.90 | 1.03 | 0.83 | 0.00 | -0.02 | 0.04 | 0.839 | 0.548 | 130.47 | 8.9 |
| 24.0 | 0.48 | 0.34 | 0.46 | 0.05 | 0.02 | -0.04 | 0.76 | 0.88 | 0.70 | 0.02 | 0.00 | -0.02 | 0.811 | 0.481 | 117.02 | 7.6 |
| 24.5 | 0.56 | 0.43 | 0.56 | -0.02 | 0.02 | -0.01 | 0.80 | 0.81 | 0.70 | 0.01 | 0.00 | 0.01 | 0.849 | 0.452 | 112.32 | 6.3 |
| 25.0 | 0.49 | 0.41 | 0.54 | -0.01 | 0.03 | -0.01 | 0.72 | 0.73 | 0.65 | -0.02 | 0.01 | 0.02 | 0.814 | 0.431 | 109.30 | 6.4 |

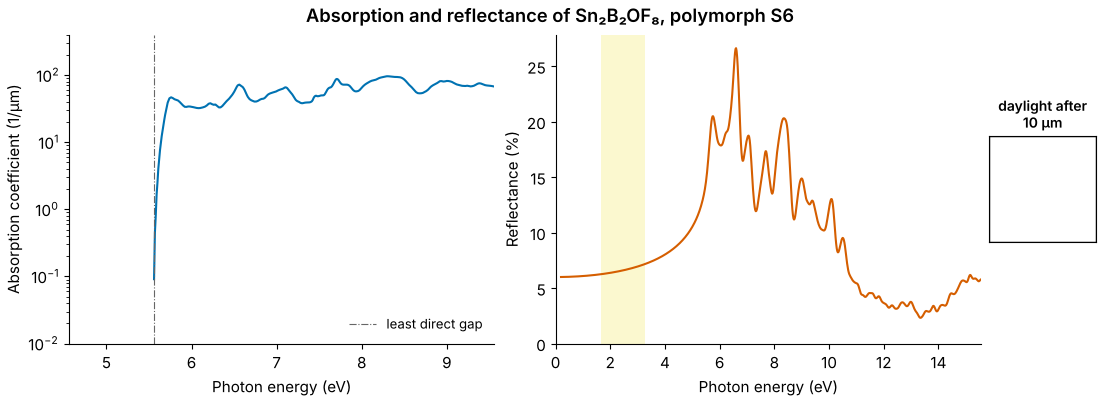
The absorption coefficient of the mean permittivity (left), and the reflectance face on as a mean over polarisations, smoothed by 0.05 eV (middle), moved up by 0.73 eV to HSE06's gap. Yellow marks the visible range. The square is the colour of daylight after 10 µm of the crystal, with no loss to reflection.

Daylight that has passed 10 µm of the crystal has the CIELAB coordinates L* 100, a* 0, b* 0, which is colourless. With no shift it has L* 100, a* 0, b* 0, which is colourless. Daylight and the eye are the CIE's standards, D65 and the observer of 1931.

These are the most prominent peaks of the mean ε₂ between bands below 16 eV, after smoothing by 0.1 eV. The shares are those of the transitions within 0.25 eV of each, by the shells on which they start and end.

| Energy (eV) | ε₂ | Largest shares |
| --- | --- | --- |
| 5.82 | 2.80 | Sn s → Sn p 27% and F p → Sn p 26% |
| 6.52 | 3.30 | F p → Sn p 28% and Sn s → Sn p 25% |
| 7.00 | 2.87 | F p → Sn p 29%, Sn s → Sn p 24% and O p → Sn p 8% |
| 7.70 | 3.29 | F p → Sn p 31%, Sn s → Sn p 24% and O p → Sn p 8% |
| 8.20 | 3.44 | F p → Sn p 32%, Sn s → Sn p 20% and O p → Sn p 10% |
| 8.94 | 2.32 | F p → Sn p 46%, Sn s → Sn p 10% and F p → F p 10% |

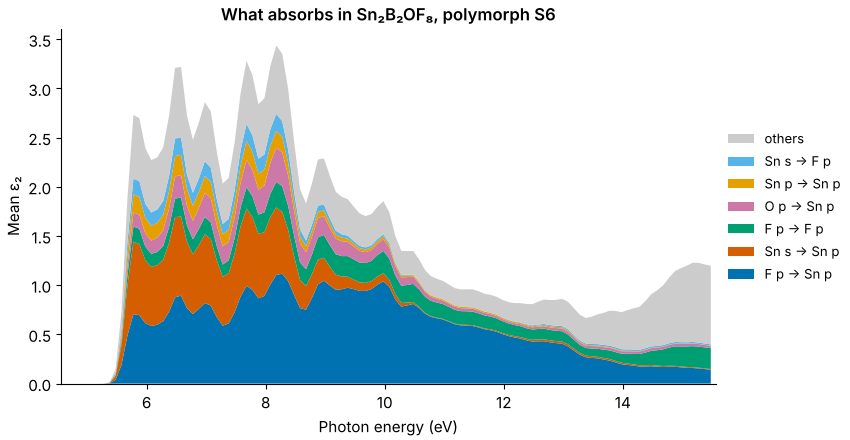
The mean ε₂, moved up by 0.73 eV to HSE06's gap, smoothed by 0.1 eV and split by the shells on which its transitions start and end. The shares are those at the coarser mesh's points, by the states' weights in the atoms' spheres.

#### Energy loss and films

A fast electron loses energy in proportion to −Im(1/ε), which peaks at a plasmon, where ε₁ passes through zero. A peak at which ε₁ stays far from zero comes from transitions between bands, and the main plasmon can lie above the range shown. Local fields, which are left out, move such peaks, and transitions above 30 eV count here only by their static part. The curve is highest near the end of its range, and isn't reliable there, since local fields can damp such a rise strongly and the calculated bands are running out.

A free-standing film of thickness d passes the share |(1 − r²) e^(iδ) / (1 − r² e^(2iδ))|² of the light, with r = (√ε − 1)/(√ε + 1) and δ = 2π √ε d/λ. The table gives it in %, for the mean permittivity.

| Wavelength (nm) | 50 nm | 200 nm | 1000 nm |
| --- | --- | --- | --- |
| 193 | 9.0 | 0.0 | 0.0 |
| 248 | 83.6 | 88.3 | 88.4 |
| 355 | 74.4 | 99.7 | 92.6 |
| 405 | 76.6 | 82.4 | 75.6 |
| 486 | 80.6 | 78.6 | 99.8 |
| 589 | 84.8 | 94.9 | 83.9 |
| 656 | 87.0 | 99.9 | 97.4 |
| 1064 | 94.2 | 80.8 | 96.6 |
| 1550 | 97.1 | 79.4 | 95.7 |
| 2500 | 98.9 | 87.1 | 83.7 |

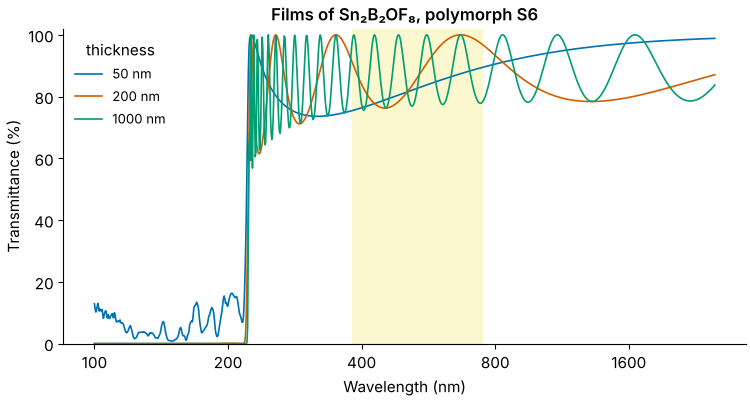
The transmittance of free-standing films of fine grains, with their interference fringes, moved up by 0.73 eV to HSE06's gap. Yellow marks the visible range.

#### Refractive index

Under the gap the principal indices are the roots of the tensor's eigenvalues, and the birefringence is the greatest less the least. The lattice's part, which lowers the index in the infrared, is left out.

| Wavelength (nm) | Least | Middle | Greatest | Mean | Birefringence |
| --- | --- | --- | --- | --- | --- |
| 248 | 1.846 | 1.897 | 2.134 | 1.959 | 0.288 |
| 355 | 1.713 | 1.725 | 1.801 | 1.746 | 0.088 |
| 405 | 1.692 | 1.700 | 1.764 | 1.719 | 0.072 |
| 486 | 1.673 | 1.678 | 1.733 | 1.694 | 0.060 |
| 589 | 1.660 | 1.664 | 1.712 | 1.679 | 0.053 |
| 656 | 1.655 | 1.658 | 1.705 | 1.672 | 0.050 |
| 1064 | 1.642 | 1.644 | 1.686 | 1.657 | 0.044 |
| 1550 | 1.638 | 1.640 | 1.680 | 1.653 | 0.042 |
| 2500 | 1.636 | 1.638 | 1.677 | 1.650 | 0.041 |
| 5000 | 1.635 | 1.637 | 1.676 | 1.649 | 0.041 |

The Abbe number is (n₅₈₉ − 1)/(n₄₈₆ − n₆₅₆) = 0.6786/0.02210 = 31. Infrared phonons and excitons, which are missing, would both lower it.

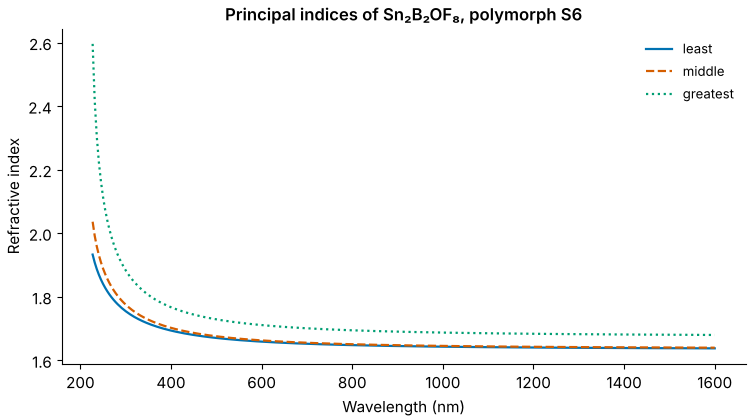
The three principal refractive indices where the crystal doesn't absorb by direct transitions, moved up by 0.73 eV to HSE06's gap. The lattice's part is left out.

Up to 4.17 eV the mean permittivity fits Sellmeier's form n² = 1.7476 + 0.9710 λ²/(λ² − 0.03215), with λ in µm, and misses by 4.3e-04 as a root mean square. From it come the group index, n − λ dn/dλ, and the dispersion of the group velocity, λ³/(2πc²) d²n/dλ². The lattice's part, which turns the dispersion negative in the infrared, is left out.

| Wavelength (nm) | Index | Group index | Dispersion (fs²/mm) |
| --- | --- | --- | --- |
| 355 | 1.747 | 2.002 | 679 |
| 405 | 1.719 | 1.890 | 476 |
| 486 | 1.695 | 1.799 | 321 |
| 589 | 1.679 | 1.744 | 229 |
| 656 | 1.672 | 1.723 | 194 |
| 1064 | 1.657 | 1.675 | 103 |
| 1550 | 1.653 | 1.661 | 68 |
| 2500 | 1.650 | 1.653 | 41 |

#### Excitons

The gap is indirect, so this is the exciton between the two band edges, and not the one that light makes directly. The band structure's run gave the edges' curvatures along x, y and z, as inverse masses in units of the free electron's: 0.252, 0.451, 0.976 for holes and 0.740, 0.709, 0.982 for electrons. Their means are 0.560 and 0.810, so the reduced mass is μ = 1/(0.560 + 0.810) = 0.730. With the electronic permittivity ε = 2.72, the hydrogen model binds an exciton by 13.606 eV × μ/ε² = 1344 meV, at a radius of 0.529 Å × ε/μ = 2.0 Å. That radius is under 8 Å, the least at which the model is trusted here, so the number only says that the exciton is tightly bound.

#### Error bars

Each value was found again from the coarser mesh's spectrum, and with the gap raised by its own error bar. Its error bar is the root of the sum of the two changes' squares. That covers the sampling of the Brillouin zone alone. The last column has each value with r²SCAN+rVV10's own gap, and so shows how much it hangs on the functional. Neither covers excitons, local fields or the lattice's motion.

|  | Finer mesh | Coarser mesh | Gap raised by its error bar | ± | With no shift |
| --- | --- | --- | --- | --- | --- |
| Mean electronic permittivity after the shift | 2.718 | 2.717 | 2.718 | 0.001 | 2.855 |
| Least principal permittivity | 2.671 | 2.671 | 2.671 | 0.000 | 2.796 |
| Greatest principal permittivity | 2.806 | 2.803 | 2.806 | 0.003 | 2.962 |
| Mean index at 589 nm | 1.6786 | 1.6780 | 1.6786 | 0.0006 | 1.7304 |
| Birefringence at 589 nm without local fields | 0.0527 | 0.0514 | 0.0527 | 0.0013 | 0.0687 |
| Abbe number | 30.7 | 30.9 | 30.7 | 0.2 | 23.4 |
| Energy at which absorption first reaches 1 per µm (eV) | 5.582 | 5.597 | 5.582 | 0.015 | 4.858 |
| Absorption 0.5 eV above the least direct gap (1/µm) | 32.40 | 36.06 | 32.40 | 3.66 | 28.35 |
| Absorption 1 eV above the least direct gap (1/µm) | 72.40 | 64.65 | 72.42 | 7.75 | 64.10 |
| Reflectance at 589 nm (%) | 6.42 | 6.41 | 6.42 | 0.01 | 7.16 |

The error bar of HSE06's gaps is the 0.0001 eV between its two meshes, and covers the mesh alone.

#### Limits

The least gap is 0.09 eV under the least direct one, and absorption between the two, which needs a phonon, is left out.

The shift rests on HSE06. Another hybrid can give another gap, which the error bars don't cover.

The exciton's radius is too small for the hydrogen model, so its binding is only a rough size.

Local fields differ between the axes, so they can change the birefringence by far more than its error bar here. A self-consistent response to a field includes them, and this spectrum doesn't.



Further known sources of error: the limited number of empty bands.

## Carrier masses of Sn2B2OF8 (S6)

The bands are VASP's, in r²SCAN, with a Hubbard U where the polymorph has one.

The values are those of state S6, which stands for the polymorph.

### The bands

The cell, in Å, is the one relaxed in r²SCAN+rVV10, with 13 atoms. Tensors below are in its Cartesian frame, directions in square brackets are the nearest short multiples of its vectors, within 8°, and k-points are fractions of its reciprocal vectors.

```
    4.5254    -0.0447     0.0327
    0.6286     6.4961     0.0324
    2.1901     2.9471     5.5871
```

The density was found in r²SCAN with spin–orbit coupling, in VASP, with plane waves to 500 eV on a 6×5×5 mesh. rVV10, which serves the forces, is left out.

VASP printed these iterations, with the energy, its change and the residuals:

```
       N       E                     dE             d eps       ncg     rms          rms(c)
DAV:   1    -0.130365221050E+03   -0.13037E+03   -0.23206E+00 60880   0.214E+01    0.121E+00
DAV:   2    -0.130405182942E+03   -0.39962E-01   -0.54640E-01 71820   0.823E+00    0.110E+00
DAV:   3    -0.130399457721E+03    0.57252E-02   -0.31133E-02 74920   0.207E+00    0.823E-01
DAV:   4    -0.130401442348E+03   -0.19846E-02   -0.51216E-02 72550   0.275E+00    0.385E-01
DAV:   5    -0.130406880396E+03   -0.54380E-02   -0.15198E-02 72750   0.996E-01    0.305E-01
DAV:   6    -0.130406739430E+03    0.14097E-03   -0.96767E-03 73490   0.158E+00    0.841E-02
DAV:   7    -0.130406720547E+03    0.18883E-04   -0.12090E-03 69030   0.392E-01    0.438E-02
DAV:   8    -0.130406805569E+03   -0.85022E-04   -0.49223E-04 60400   0.316E-01    0.415E-02
DAV:   9    -0.130406793741E+03    0.11829E-04   -0.12976E-04 36570   0.181E-01    0.191E-02
DAV:  10    -0.130406780026E+03    0.13715E-04   -0.81463E-05 35460   0.147E-01    0.580E-03
DAV:  11    -0.130406785308E+03   -0.52827E-05   -0.24412E-05 29940   0.160E-01    0.508E-03
DAV:  12    -0.130406787850E+03   -0.25421E-05   -0.18245E-05 29700   0.949E-02
   1 F= -.13040679E+03 E0= -.13040679E+03  d E =-.321944E-25  mag=     0.0000     0.0000     0.0000
```

Transport needs the bands' slopes within a few kT of each edge, which a uniform mesh smooths over where a valley is narrow. So the levels were found on a 10×8×8 mesh, and its spacing was then halved, up to three times, wherever a band bends sharply near an edge. That gave 587 distinct k-points, 324 of them on the uniform mesh. 4 valence and 6 conduction bands come within 1.2 eV of the edges, and BoltzTraP2 fitted each by a Fourier series that reaches 85 Å in real space. The density, the levels and the fit took 4870 s on 60 CPUs (Intel Xeon).

These are the levels in eV that VASP returned at the 160 k-points that come nearest to either edge, with the nearest first. V1 is the highest valence level and C1 the lowest conduction level.

| k | V3 | V2 | V1 | C1 | C2 | C3 |
| --- | --- | --- | --- | --- | --- | --- |
| (0, 0, 0) | −0.3523 | 1.0768 | 1.0768 | 6.0274 | 6.0274 | 7.2944 |
| (0, 0.062, 0.062) | −0.3482 | 1.0756 | 1.0766 | 6.0204 | 6.0254 | 7.2611 |
| (0, 0.125, 0.125) | −0.3372 | 1.0733 | 1.0753 | 6.0054 | 6.0147 | 7.1975 |
| (0, 0.188, 0.188) | −0.3192 | 1.0709 | 1.0736 | 5.9841 | 5.9965 | 7.0990 |
| (0.4, −0.125, 0.188) | 0.1967 | 0.9643 | 0.9692 | 5.7738 | 5.8112 | 6.3794 |
| (0, 0.25, 0.25) | −0.2937 | 1.0690 | 1.0719 | 5.9597 | 5.9737 | 6.9725 |
| (0, 0.312, 0.312) | −0.2573 | 1.0680 | 1.0707 | 5.9365 | 5.9502 | 6.8403 |
| (0.05, −0.062, −0.062) | −0.3458 | 1.0686 | 1.0701 | 6.0148 | 6.0254 | 7.2154 |
| (0, 0.375, 0.375) | −0.2113 | 1.0679 | 1.0700 | 5.9185 | 5.9297 | 6.7279 |
| (0.05, 0, 0) | −0.3469 | 1.0686 | 1.0699 | 6.0269 | 6.0341 | 7.2330 |
| (0.4, −0.188, 0.125) | 0.2047 | 0.9410 | 0.9455 | 5.7763 | 5.8206 | 6.4164 |
| (0.05, −0.125, −0.125) | −0.3365 | 1.0674 | 1.0696 | 5.9944 | 6.0102 | 7.1637 |
| (0, 0.438, 0.438) | −0.1719 | 1.0683 | 1.0695 | 5.9086 | 5.9149 | 6.6552 |
| (0.35, −0.188, 0.062) | 0.1406 | 0.9485 | 0.9524 | 5.7765 | 5.8258 | 6.5482 |
| (0, 0.5, 0.5) | −0.1572 | 1.0689 | 1.0689 | 5.9076 | 5.9076 | 6.6342 |
| (0.05, 0, 0.062) | −0.3418 | 1.0658 | 1.0687 | 6.0218 | 6.0302 | 7.1981 |
| (0.05, 0.062, 0.062) | −0.3404 | 1.0669 | 1.0687 | 6.0284 | 6.0362 | 7.2251 |
| (0.05, −0.188, −0.188) | −0.3192 | 1.0659 | 1.0686 | 5.9687 | 5.9897 | 7.0713 |
| (0.35, −0.125, 0.125) | 0.1246 | 0.9660 | 0.9706 | 5.7778 | 5.8188 | 6.5106 |
| (0.05, −0.062, 0) | −0.3442 | 1.0659 | 1.0680 | 6.0139 | 6.0238 | 7.1889 |
| (0.05, 0.062, 0.125) | −0.3318 | 1.0640 | 1.0678 | 6.0196 | 6.0295 | 7.1874 |
| (0.05, −0.25, −0.25) | −0.2908 | 1.0648 | 1.0677 | 5.9422 | 5.9672 | 6.9484 |
| (0.05, −0.312, −0.312) | −0.2453 | 1.0640 | 1.0667 | 5.9197 | 5.9468 | 6.8212 |
| (0.05, 0.125, 0.125) | −0.3268 | 1.0639 | 1.0666 | 6.0205 | 6.0307 | 7.1907 |
| (0.05, 0.125, 0.188) | −0.3138 | 1.0615 | 1.0660 | 6.0077 | 6.0198 | 7.1513 |
| (0.4, −0.062, 0.25) | 0.1920 | 0.9835 | 0.9888 | 5.7800 | 5.8130 | 6.3462 |
| (0.05, −0.125, −0.062) | −0.3391 | 1.0642 | 1.0659 | 5.9981 | 6.0119 | 7.1531 |
| (0.05, −0.375, −0.375) | −0.1906 | 1.0634 | 1.0656 | 5.9053 | 5.9321 | 6.7165 |
| (0.05, 0.188, 0.188) | −0.3065 | 1.0609 | 1.0642 | 6.0053 | 6.0171 | 7.1171 |
| (0.05, −0.438, −0.438) | −0.1520 | 1.0625 | 1.0641 | 5.9015 | 5.9254 | 6.6527 |
| (0.05, 0.188, 0.25) | −0.2879 | 1.0589 | 1.0639 | 5.9877 | 6.0011 | 7.0747 |
| (0.05, −0.188, −0.125) | −0.3274 | 1.0616 | 1.0633 | 5.9774 | 5.9956 | 7.0802 |
| (0.1, 0, 0.062) | −0.3235 | 1.0602 | 1.0628 | 6.0062 | 6.0214 | 7.1121 |
| (0.05, 0.5, 0.5) | −0.1429 | 1.0612 | 1.0626 | 5.9079 | 5.9268 | 6.6395 |
| (0.1, −0.062, 0) | −0.3279 | 1.0610 | 1.0624 | 5.9929 | 6.0103 | 7.1074 |
| (0.05, 0.25, 0.312) | −0.2532 | 1.0572 | 1.0621 | 5.9633 | 5.9768 | 6.9603 |
| (0.05, 0.25, 0.25) | −0.2794 | 1.0585 | 1.0620 | 5.9850 | 5.9971 | 7.0033 |
| (0.1, 0.062, 0.125) | −0.3108 | 1.0580 | 1.0617 | 6.0111 | 6.0272 | 7.1090 |
| (0.05, 0.438, 0.438) | −0.1633 | 1.0594 | 1.0614 | 5.9219 | 5.9361 | 6.6765 |
| (0.4, −0.125, 0.125) | 0.2134 | 0.9498 | 0.9539 | 5.7846 | 5.8274 | 6.4796 |
| (0.35, −0.25, 0) | 0.1604 | 0.9318 | 0.9353 | 5.7851 | 5.8445 | 6.5830 |
| (0.05, 0.312, 0.312) | −0.2445 | 1.0575 | 1.0608 | 5.9627 | 5.9743 | 6.8741 |
| (0.05, 0.312, 0.375) | −0.2109 | 1.0564 | 1.0608 | 5.9392 | 5.9521 | 6.8369 |
| (0.05, 0.375, 0.375) | −0.2025 | 1.0579 | 1.0607 | 5.9410 | 5.9527 | 6.7583 |
| (0.35, −0.125, 0.188) | 0.1220 | 0.9614 | 0.9677 | 5.7853 | 5.8213 | 6.4221 |
| (0.4, −0.188, 0.062) | 0.2244 | 0.9310 | 0.9348 | 5.7853 | 5.8369 | 6.5193 |
| (0.05, −0.25, −0.188) | −0.3089 | 1.0588 | 1.0605 | 5.9554 | 5.9769 | 6.9714 |
| (0.1, −0.125, −0.062) | −0.3240 | 1.0600 | 1.0605 | 5.9735 | 5.9959 | 7.0867 |
| (0, 0, 0.062) | −0.3484 | 1.0566 | 1.0602 | 6.0422 | 6.0445 | 7.2648 |
| (0, 0.062, 0.125) | −0.3409 | 1.0556 | 1.0599 | 6.0321 | 6.0389 | 7.2350 |
| (0.05, 0.375, 0.438) | −0.1697 | 1.0561 | 1.0597 | 5.9202 | 5.9321 | 6.7317 |
| (0, 0.062, 0) | −0.3480 | 1.0561 | 1.0592 | 6.0396 | 6.0435 | 7.2523 |
| (0.35, −0.188, 0.125) | 0.1330 | 0.9386 | 0.9442 | 5.7868 | 5.8293 | 6.4545 |
| (0, 0.125, 0.188) | −0.3253 | 1.0540 | 1.0588 | 6.0124 | 6.0234 | 7.1677 |
| (0.05, 0.438, 0.5) | −0.1438 | 1.0561 | 1.0586 | 5.9089 | 5.9211 | 6.6635 |
| (0.05, −0.312, −0.25) | −0.2793 | 1.0569 | 1.0586 | 5.9351 | 5.9581 | 6.8481 |
| (0.35, −0.062, 0.188) | 0.1157 | 0.9808 | 0.9862 | 5.7876 | 5.8228 | 6.4785 |
| (0.1, −0.188, −0.125) | −0.3114 | 1.0578 | 1.0583 | 5.9512 | 5.9799 | 7.0355 |
| (0.4, −0.25, 0.062) | 0.2141 | 0.9180 | 0.9221 | 5.7878 | 5.8412 | 6.4487 |
| (0.05, 0.5, −0.438) | −0.1450 | 1.0563 | 1.0578 | 5.9055 | 5.9203 | 6.6422 |
| (0.05, −0.375, −0.312) | −0.2308 | 1.0562 | 1.0576 | 5.9191 | 5.9412 | 6.7391 |
| (0, 0.188, 0.25) | −0.3005 | 1.0524 | 1.0575 | 5.9854 | 5.9996 | 7.0631 |
| (0.05, −0.438, −0.375) | −0.1771 | 1.0562 | 1.0573 | 5.9090 | 5.9279 | 6.6669 |
| (0, 0.125, 0.062) | −0.3406 | 1.0539 | 1.0569 | 6.0277 | 6.0358 | 7.2014 |
| (0.1, −0.25, −0.188) | −0.2864 | 1.0557 | 1.0565 | 5.9300 | 5.9645 | 6.9464 |
| (0, 0.25, 0.312) | −0.2643 | 1.0511 | 1.0562 | 5.9558 | 5.9719 | 6.9353 |
| (0.1, −0.312, −0.25) | −0.2398 | 1.0543 | 1.0551 | 5.9131 | 5.9516 | 6.8378 |
| (0.35, −0.062, 0.25) | 0.1178 | 0.9799 | 0.9868 | 5.7910 | 5.8234 | 6.3977 |
| (0, 0.312, 0.375) | −0.2173 | 1.0501 | 1.0547 | 5.9299 | 5.9464 | 6.8092 |
| (0.1, −0.375, −0.312) | −0.1777 | 1.0535 | 1.0541 | 5.9031 | 5.9430 | 6.7413 |
| (0, 0.188, 0.125) | −0.3272 | 1.0508 | 1.0538 | 6.0102 | 6.0212 | 7.1165 |
| (0.1, −0.438, −0.375) | −0.1289 | 1.0529 | 1.0534 | 5.9010 | 5.9393 | 6.6808 |
| (0.1, 0.5, −0.438) | −0.1076 | 1.0518 | 1.0532 | 5.9061 | 5.9406 | 6.6677 |
| (0.1, 0.438, 0.5) | −0.1146 | 1.0505 | 1.0531 | 5.9174 | 5.9475 | 6.6990 |
| (0, 0.375, 0.438) | −0.1733 | 1.0491 | 1.0530 | 5.9132 | 5.9281 | 6.7074 |
| (0.4, 0, 0.312) | 0.1903 | 0.9952 | 1.0007 | 5.7936 | 5.8256 | 6.3233 |
| (0.4, −0.062, 0.188) | 0.2052 | 0.9662 | 0.9708 | 5.7937 | 5.8304 | 6.4400 |
| (0.4, −0.125, 0.25) | 0.1891 | 0.9654 | 0.9714 | 5.7943 | 5.8273 | 6.2924 |
| (0, 0.438, 0.5) | −0.1509 | 1.0479 | 1.0510 | 5.9092 | 5.9203 | 6.6458 |
| (0, 0.25, 0.188) | −0.3084 | 1.0476 | 1.0507 | 5.9895 | 6.0017 | 7.0014 |
| (0.1, −0.188, −0.188) | −0.2973 | 1.0469 | 1.0502 | 5.9610 | 5.9942 | 7.0406 |
| (0.1, −0.125, −0.125) | −0.3197 | 1.0472 | 1.0501 | 5.9890 | 6.0150 | 7.1121 |
| (0.1, −0.25, −0.25) | −0.2541 | 1.0466 | 1.0500 | 5.9351 | 5.9745 | 6.9335 |
| (0.1, −0.062, −0.062) | −0.3293 | 1.0472 | 1.0498 | 6.0139 | 6.0330 | 7.1448 |
| (0.35, −0.25, 0.062) | 0.1491 | 0.9160 | 0.9211 | 5.7962 | 5.8471 | 6.4883 |
| (0.1, −0.312, −0.312) | −0.1916 | 1.0461 | 1.0494 | 5.9163 | 5.9596 | 6.8189 |
| (0, 0.5, 0.438) | −0.1591 | 1.0466 | 1.0491 | 5.9174 | 5.9227 | 6.6336 |
| (0.4, −0.25, 0) | 0.2349 | 0.9132 | 0.9170 | 5.7969 | 5.8592 | 6.5491 |
| (0.1, 0, 0) | −0.3292 | 1.0462 | 1.0488 | 6.0319 | 6.0465 | 7.1538 |
| (0.4, −0.062, 0.312) | 0.1868 | 0.9866 | 0.9927 | 5.7975 | 5.8281 | 6.2662 |
| (0, 0.312, 0.25) | −0.2824 | 1.0454 | 1.0484 | 5.9682 | 5.9793 | 6.8731 |
| (0.1, −0.375, −0.375) | −0.1361 | 1.0451 | 1.0480 | 5.9085 | 5.9528 | 6.7259 |
| (0, 0.438, 0.375) | −0.1953 | 1.0453 | 1.0478 | 5.9326 | 5.9347 | 6.6725 |
| (0, 0.375, 0.312) | −0.2437 | 1.0447 | 1.0475 | 5.9487 | 5.9563 | 6.7564 |
| (0.4, −0.188, 0.188) | 0.1943 | 0.9385 | 0.9442 | 5.7990 | 5.8372 | 6.3250 |
| (0.1, 0.062, 0.062) | −0.3207 | 1.0438 | 1.0468 | 6.0408 | 6.0547 | 7.1509 |
| (0.1, −0.438, −0.438) | −0.1064 | 1.0430 | 1.0457 | 5.9129 | 5.9551 | 6.6730 |
| (0.35, −0.188, 0) | 0.1608 | 0.9425 | 0.9459 | 5.8005 | 5.8584 | 6.6422 |
| (0.1, 0, 0.125) | −0.3090 | 1.0385 | 1.0441 | 6.0123 | 6.0289 | 7.0583 |
| (0.15, 0, 0.062) | −0.2880 | 1.0411 | 1.0440 | 5.9946 | 6.0165 | 7.0105 |
| (0.1, 0.125, 0.125) | −0.3047 | 1.0402 | 1.0439 | 6.0406 | 6.0561 | 7.1380 |
| (0.15, −0.062, 0) | −0.2922 | 1.0422 | 1.0439 | 5.9759 | 6.0015 | 7.0123 |
| (0.1, 0.062, 0.188) | −0.2921 | 1.0371 | 1.0435 | 6.0122 | 6.0306 | 7.0538 |
| (0.35, 0, 0.312) | 0.1200 | 0.9912 | 0.9986 | 5.8026 | 5.8352 | 6.3849 |
| (0.1, 0.5, 0.5) | −0.1071 | 1.0400 | 1.0427 | 5.9277 | 5.9650 | 6.6687 |
| (0.15, −0.125, −0.062) | −0.2846 | 1.0416 | 1.0427 | 5.9535 | 5.9861 | 7.0072 |
| (0.1, −0.062, 0.062) | −0.3174 | 1.0379 | 1.0426 | 6.0038 | 6.0205 | 7.0574 |
| (0.35, −0.312, −0.062) | 0.1789 | 0.9191 | 0.9224 | 5.8034 | 5.8738 | 6.6060 |
| (0.15, 0, 0.125) | −0.2734 | 1.0374 | 1.0424 | 5.9787 | 6.0012 | 6.9523 |
| (0.35, 0, 0.25) | 0.1145 | 0.9900 | 0.9963 | 5.8036 | 5.8367 | 6.4568 |
| (0.35, −0.125, 0.062) | 0.1396 | 0.9545 | 0.9582 | 5.8037 | 5.8515 | 6.6015 |
| (0.15, 0.062, 0.188) | −0.2543 | 1.0358 | 1.0418 | 5.9854 | 6.0097 | 6.9528 |
| (0.1, 0.125, 0.25) | −0.2662 | 1.0345 | 1.0415 | 6.0025 | 6.0230 | 7.0392 |
| (0.15, −0.188, −0.125) | −0.2615 | 1.0401 | 1.0412 | 5.9310 | 5.9721 | 6.9817 |
| (0.15, −0.062, 0.062) | −0.2828 | 1.0367 | 1.0406 | 5.9657 | 5.9893 | 6.9537 |
| (0.15, −0.25, −0.188) | −0.2156 | 1.0386 | 1.0401 | 5.9128 | 5.9618 | 6.9231 |
| (0.1, 0.438, 0.438) | −0.1329 | 1.0366 | 1.0399 | 5.9491 | 5.9802 | 6.7136 |
| (0.15, −0.312, −0.25) | −0.1531 | 1.0377 | 1.0392 | 5.9020 | 5.9571 | 6.8396 |
| (0.1, −0.125, 0) | −0.3177 | 1.0351 | 1.0390 | 5.9891 | 6.0088 | 7.0465 |
| (0.15, −0.375, −0.312) | −0.0966 | 1.0370 | 1.0385 | 5.9006 | 5.9588 | 6.7607 |
| (0.1, 0.25, 0.25) | −0.2519 | 1.0335 | 1.0382 | 6.0173 | 6.0362 | 7.0284 |
| (0.05, −0.062, −0.125) | −0.3386 | 1.0332 | 1.0382 | 6.0462 | 6.0584 | 7.2191 |
| (0.05, −0.125, −0.188) | −0.3238 | 1.0327 | 1.0381 | 6.0201 | 6.0385 | 7.1508 |
| (0.4, −0.312, 0) | 0.2227 | 0.8995 | 0.9033 | 5.8079 | 5.8716 | 6.4697 |
| (0.1, 0.375, 0.375) | −0.1733 | 1.0338 | 1.0378 | 5.9732 | 5.9985 | 6.8003 |
| (0.05, 0, −0.062) | −0.3441 | 1.0332 | 1.0377 | 6.0626 | 6.0695 | 7.2473 |
| (0.05, −0.188, −0.25) | −0.2966 | 1.0320 | 1.0376 | 5.9878 | 6.0119 | 7.0443 |
| (0.15, −0.438, −0.375) | −0.0621 | 1.0359 | 1.0376 | 5.9081 | 5.9660 | 6.7116 |
| (0.4, 0, 0.375) | 0.1870 | 0.9988 | 1.0049 | 5.8086 | 5.8401 | 6.2509 |
| (0.05, −0.25, −0.312) | −0.2513 | 1.0314 | 1.0369 | 5.9556 | 5.9838 | 6.9180 |
| (0.35, −0.25, −0.062) | 0.1829 | 0.9318 | 0.9353 | 5.8095 | 5.8788 | 6.6752 |
| (0.15, 0.5, −0.438) | −0.0539 | 1.0340 | 1.0364 | 5.9222 | 5.9765 | 6.7039 |
| (0.15, −0.125, 0) | −0.2821 | 1.0334 | 1.0363 | 5.9490 | 5.9772 | 6.9531 |
| (0.05, 0.062, 0) | −0.3413 | 1.0319 | 1.0361 | 6.0672 | 6.0730 | 7.2414 |
| (0.1, 0.25, 0.375) | −0.1899 | 1.0290 | 1.0360 | 5.9611 | 5.9845 | 6.9267 |
| (0.05, −0.312, −0.375) | −0.1936 | 1.0305 | 1.0356 | 5.9302 | 5.9607 | 6.7976 |
| (0.4, 0, 0.25) | 0.2006 | 0.9769 | 0.9820 | 5.8105 | 5.8441 | 6.4090 |
| (0.3, −0.188, 0.062) | 0.0386 | 0.9542 | 0.9589 | 5.8110 | 5.8572 | 6.5837 |
| (0.15, 0.438, 0.5) | −0.0691 | 1.0314 | 1.0348 | 5.9403 | 5.9889 | 6.7377 |
| (0.4, −0.25, 0.125) | 0.2019 | 0.9109 | 0.9162 | 5.8115 | 5.8570 | 6.3569 |
| (0.1, −0.188, −0.062) | −0.3106 | 1.0305 | 1.0338 | 5.9715 | 5.9960 | 7.0134 |
| (0.3, −0.188, 0) | 0.0475 | 0.9672 | 0.9700 | 5.8126 | 5.8666 | 6.6706 |
| (0.05, −0.375, −0.438) | −0.1482 | 1.0287 | 1.0332 | 5.9174 | 5.9477 | 6.7046 |
| (0.35, −0.312, 0) | 0.1668 | 0.8976 | 0.9022 | 5.8129 | 5.8734 | 6.5156 |
| (0.4, 0.062, 0.375) | 0.1906 | 0.9979 | 1.0034 | 5.8131 | 5.8479 | 6.3137 |
| (0.05, 0, 0.125) | −0.3290 | 1.0265 | 1.0328 | 6.0483 | 6.0584 | 7.1487 |
| (0.3, −0.125, 0.125) | 0.0200 | 0.9709 | 0.9764 | 5.8140 | 5.8524 | 6.5552 |
| (0.05, −0.062, 0.062) | −0.3350 | 1.0261 | 1.0317 | 6.0441 | 6.0541 | 7.1476 |
| (0.45, −0.125, 0.188) | 0.2527 | 0.9519 | 0.9558 | 5.8146 | 5.8536 | 6.3442 |
| (0.15, −0.188, −0.062) | −0.2696 | 1.0289 | 1.0310 | 5.9319 | 5.9670 | 6.9406 |
| (0.3, −0.25, 0) | 0.0660 | 0.9379 | 0.9419 | 5.8156 | 5.8714 | 6.6150 |
| (0.05, −0.438, 0.5) | −0.1311 | 1.0264 | 1.0303 | 5.9197 | 5.9472 | 6.6531 |
| (0.1, 0.375, 0.5) | −0.1137 | 1.0248 | 1.0299 | 5.9217 | 5.9472 | 6.7470 |
| (0.3, −0.25, −0.062) | 0.0807 | 0.9572 | 0.9597 | 5.8161 | 5.8810 | 6.7022 |
| (0.2, 0, 0.125) | −0.2131 | 1.0243 | 1.0290 | 5.9473 | 5.9751 | 6.8424 |
| (0.35, −0.062, 0.125) | 0.1243 | 0.9651 | 0.9695 | 5.8173 | 5.8572 | 6.5635 |
| (0.1, −0.25, −0.125) | −0.2954 | 1.0256 | 1.0284 | 5.9542 | 5.9835 | 6.9457 |
| (0.05, −0.125, 0) | −0.3336 | 1.0235 | 1.0284 | 6.0315 | 6.0439 | 7.1258 |
| (0.45, −0.188, 0.125) | 0.2572 | 0.9274 | 0.9311 | 5.8177 | 5.8646 | 6.3800 |
| (0.45, −0.125, 0.25) | 0.2325 | 0.9707 | 0.9747 | 5.8179 | 5.8521 | 6.2443 |

BoltzTraP2 returned 1.0768 eV for the valence band's top and 5.7692 eV for the conduction band's bottom. Their difference is a gap of 4.692 eV, against 4.743 eV in the run that relaxed the cell, which had rVV10 and other settings, and no spin–orbit coupling. A semilocal gap is too narrow, and a hybrid functional widens it by mixing in exact exchange. In separate runs in our DFT code, the dielectric-dependent hybrid of r²SCAN made this state's gap 2.485 eV wider than r²SCAN did, so for transport the two sides were moved that much further apart. That matters only for carriers that heat excites across it, and leaves the masses as they are.

A series can swing between its points, so 40 further k-points beside the edges were calculated and kept out of the fit:

| k | V1 calculated | V1 fitted | C1 calculated | C1 fitted |
| --- | --- | --- | --- | --- |
| (−0.003, 0.005, 0.009) | 1.0768 | 1.0767 | 6.0271 | 6.0274 |
| (0.016, −0.014, 0.006) | 1.0761 | 1.0760 | 6.0254 | 6.0261 |
| (0.01, 0.035, −0.024) | 1.0583 | 1.0583 | 6.0454 | 6.0451 |
| (0.041, −0.028, −0.044) | 1.0683 | 1.0683 | 6.0276 | 6.0277 |
| (−0.003, 0.13, 0.134) | 1.0752 | 1.0752 | 6.0026 | 6.0027 |
| (0.016, 0.111, 0.131) | 1.0747 | 1.0746 | 6.0107 | 6.0106 |
| (0.01, 0.16, 0.101) | 1.0536 | 1.0536 | 6.0230 | 6.0230 |
| (0.041, 0.097, 0.081) | 1.0658 | 1.0657 | 6.0292 | 6.0291 |
| (−0.003, 0.255, 0.259) | 1.0720 | 1.0720 | 5.9555 | 5.9555 |
| (0.016, 0.236, 0.256) | 1.0712 | 1.0712 | 5.9668 | 5.9667 |
| (0.01, 0.285, 0.226) | 1.0478 | 1.0478 | 5.9826 | 5.9826 |
| (0.041, 0.222, 0.206) | 1.0608 | 1.0609 | 5.9982 | 5.9981 |
| (−0.003, 0.38, 0.384) | 1.0701 | 1.0701 | 5.9153 | 5.9154 |
| (0.016, 0.361, 0.381) | 1.0691 | 1.0691 | 5.9226 | 5.9221 |
| (0.01, 0.41, 0.351) | 1.0462 | 1.0463 | 5.9429 | 5.9430 |
| (0.041, 0.347, 0.331) | 1.0582 | 1.0582 | 5.9545 | 5.9544 |
| (−0.003, −0.495, −0.491) | 1.0688 | 1.0688 | 5.9073 | 5.9077 |
| (0.016, 0.486, −0.493) | 1.0679 | 1.0678 | 5.9062 | 5.9070 |
| (0.01, −0.465, 0.476) | 1.0492 | 1.0492 | 5.9116 | 5.9124 |
| (0.041, 0.472, 0.456) | 1.0597 | 1.0597 | 5.9163 | 5.9164 |
| (0.397, 0.005, 0.259) | 0.9852 | 0.9851 | 5.8088 | 5.8088 |
| (0.416, −0.014, 0.256) | 0.9825 | 0.9826 | 5.8073 | 5.8074 |
| (0.41, 0.035, 0.226) | 0.9486 | 0.9486 | 5.8780 | 5.8781 |
| (0.441, −0.028, 0.206) | 0.9482 | 0.9482 | 5.8540 | 5.8538 |
| (0.397, 0.005, 0.384) | 1.0045 | 1.0046 | 5.8119 | 5.8119 |
| (0.416, −0.014, 0.381) | 1.0058 | 1.0059 | 5.8171 | 5.8161 |
| (0.41, 0.035, 0.351) | 1.0030 | 1.0029 | 5.8075 | 5.8075 |
| (0.441, −0.028, 0.331) | 1.0013 | 1.0013 | 5.8135 | 5.8136 |
| (0.397, −0.245, 0.009) | 0.9204 | 0.9203 | 5.7922 | 5.7921 |
| (0.416, −0.264, 0.006) | 0.9092 | 0.9092 | 5.8057 | 5.8060 |
| (0.41, −0.215, −0.024) | 0.9013 | 0.9014 | 5.8389 | 5.8378 |
| (0.441, −0.278, −0.044) | 0.8803 | 0.8803 | 5.8605 | 5.8604 |
| (0.397, −0.12, 0.134) | 0.9579 | 0.9579 | 5.7819 | 5.7819 |
| (0.416, −0.139, 0.131) | 0.9497 | 0.9497 | 5.7876 | 5.7877 |
| (0.41, −0.09, 0.101) | 0.9289 | 0.9289 | 5.8392 | 5.8386 |
| (0.441, −0.153, 0.081) | 0.9137 | 0.9137 | 5.8367 | 5.8363 |
| (0.397, −0.12, 0.259) | 0.9725 | 0.9725 | 5.7966 | 5.7966 |
| (0.416, −0.139, 0.256) | 0.9684 | 0.9684 | 5.8076 | 5.8069 |
| (0.41, −0.09, 0.226) | 0.9804 | 0.9804 | 5.7801 | 5.7802 |
| (0.441, −0.153, 0.206) | 0.9610 | 0.9610 | 5.8065 | 5.8064 |

Over all the bands, weighted by how near each level is to its edge, the root mean square miss is 0.2 meV. The series overshoots the calculated edges by 5 meV at most.

### Valleys and band edges

A valley is a minimum of a band's distance from the gap. Minima with a barrier of under 15 meV between them count as one valley, which is placed at a point of symmetry if it holds one, and its depth is that of its lowest point. These lie within 0.3 eV of their edge. Copies are those that symmetry makes, less any that are joined in that way, and more copies or bands hold more carriers at the same energy. Each band here holds one electron to a cell, since the two spins are counted apart.

| Carriers | k | Depth (eV) | Copies | Bands |
| --- | --- | --- | --- | --- |
| holes | (0, 0, 0) | 0.000 | 1 | 2 |
| holes | (0.5, 0, 0.5) | 0.062 | 1 | 1 |
| electrons | (0.381, −0.153, 0.139) | 0.000 | 2 | 1 |
| electrons | (0.381, −0.111, 0.194) | 0.039 | 2 | 1 |
| electrons | (0, 0.5, 0.5) | 0.138 | 1 | 1 |
| electrons | (0.5, 0, 0.5) | 0.299 | 1 | 2 |

The highest valence band is 0.78 eV wide among the calculated points, and the lowest conduction band 0.71 eV.

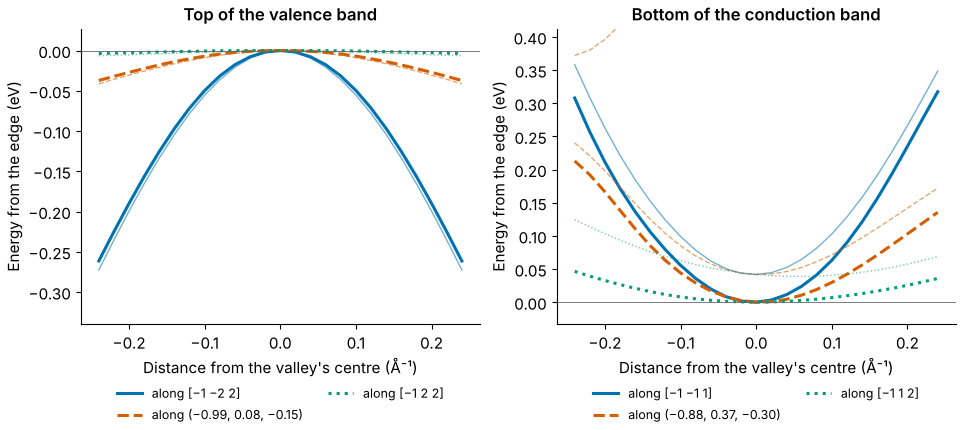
The interpolated bands of Sn2B2OF8 (S6) near each edge, in r²SCAN with spin–orbit coupling, along the three principal axes of that side's conductivity. Thick lines are the band at the edge, and thin ones any of the next three that come into view. The two panels have their own scales.

The band at the holes' edge, in eV from that edge, through k = (0, 0, 0):

| Distance (Å⁻¹) | Along [−1 −2 2] | Along (−0.99, 0.08, −0.15) | Along [−1 2 2] |
| --- | --- | --- | --- |
| −0.24 | −0.2614 | −0.0372 | −0.0037 |
| −0.22 | −0.2250 | −0.0321 | −0.0032 |
| −0.20 | −0.1899 | −0.0271 | −0.0027 |
| −0.18 | −0.1565 | −0.0224 | −0.0023 |
| −0.16 | −0.1254 | −0.0179 | −0.0018 |
| −0.14 | −0.0969 | −0.0138 | −0.0014 |
| −0.12 | −0.0715 | −0.0102 | −0.0010 |
| −0.10 | −0.0497 | −0.0070 | −0.0006 |
| −0.08 | −0.0316 | −0.0043 | −0.0003 |
| −0.06 | −0.0176 | −0.0023 | −0.0001 |
| −0.04 | −0.0078 | −0.0010 | 0.0000 |
| −0.02 | −0.0019 | −0.0002 | 0.0000 |
| 0.00 | 0.0000 | 0.0000 | 0.0000 |
| 0.02 | −0.0019 | −0.0002 | 0.0000 |
| 0.04 | −0.0078 | −0.0010 | 0.0000 |
| 0.06 | −0.0176 | −0.0023 | −0.0001 |
| 0.08 | −0.0316 | −0.0043 | −0.0003 |
| 0.10 | −0.0497 | −0.0070 | −0.0006 |
| 0.12 | −0.0715 | −0.0102 | −0.0010 |
| 0.14 | −0.0969 | −0.0138 | −0.0014 |
| 0.16 | −0.1254 | −0.0179 | −0.0018 |
| 0.18 | −0.1565 | −0.0224 | −0.0023 |
| 0.20 | −0.1899 | −0.0271 | −0.0027 |
| 0.22 | −0.2250 | −0.0321 | −0.0032 |
| 0.24 | −0.2614 | −0.0372 | −0.0037 |

Its rise is its mean move away from the gap at ±0.04 Å⁻¹, and a parabola has m/mₑ = 3.81 eV Å² × k² over that rise. These masses are the fitted series' at this one point, and the next section's average over all the warm carriers.

| Along | Rise (meV) | Mass (mₑ) |
| --- | --- | --- |
| [−1 −2 2] | 7.80 | 0.78 |
| (−0.99, 0.08, −0.15) | 1.00 | 6.1 |
| [−1 2 2] | 0.00 | flat |

The band at the electrons' edge, in eV from that edge, through k = (0.381, −0.153, 0.139):

| Distance (Å⁻¹) | Along [−1 −1 1] | Along (−0.88, 0.37, −0.30) | Along [−1 1 2] |
| --- | --- | --- | --- |
| −0.24 | 0.3079 | 0.2130 | 0.0465 |
| −0.22 | 0.2568 | 0.1921 | 0.0393 |
| −0.20 | 0.2113 | 0.1665 | 0.0327 |
| −0.18 | 0.1714 | 0.1385 | 0.0266 |
| −0.16 | 0.1365 | 0.1107 | 0.0210 |
| −0.14 | 0.1059 | 0.0851 | 0.0160 |
| −0.12 | 0.0791 | 0.0629 | 0.0116 |
| −0.10 | 0.0557 | 0.0442 | 0.0079 |
| −0.08 | 0.0358 | 0.0290 | 0.0051 |
| −0.06 | 0.0199 | 0.0170 | 0.0029 |
| −0.04 | 0.0084 | 0.0082 | 0.0014 |
| −0.02 | 0.0018 | 0.0026 | 0.0005 |
| 0.00 | 0.0001 | 0.0001 | 0.0001 |
| 0.02 | 0.0033 | 0.0008 | 0.0004 |
| 0.04 | 0.0113 | 0.0044 | 0.0012 |
| 0.06 | 0.0239 | 0.0106 | 0.0027 |
| 0.08 | 0.0412 | 0.0192 | 0.0046 |
| 0.10 | 0.0632 | 0.0298 | 0.0069 |
| 0.12 | 0.0899 | 0.0422 | 0.0098 |
| 0.14 | 0.1210 | 0.0561 | 0.0130 |
| 0.16 | 0.1562 | 0.0710 | 0.0168 |
| 0.18 | 0.1945 | 0.0868 | 0.0209 |
| 0.20 | 0.2350 | 0.1029 | 0.0255 |
| 0.22 | 0.2763 | 0.1193 | 0.0305 |
| 0.24 | 0.3173 | 0.1355 | 0.0358 |

Its rises and masses are found in the same way.

| Along | Rise (meV) | Mass (mₑ) |
| --- | --- | --- |
| [−1 −1 1] | 9.75 | 0.63 |
| (−0.88, 0.37, −0.30) | 6.20 | 0.98 |
| [−1 1 2] | 1.20 | 5.1 |

### Effective masses

The mass that counts for conduction averages over every valley and band that the carriers occupy. With one time τ between collisions, σ = ne²τ/m, so the calculated σ/τ and n give the tensor 1/m without any knowledge of τ.

For holes at 300 K, BoltzTraP2 returned these densities and conductivities, with σ/τ in 10¹⁶ S/(m s):

| Fermi level into the band (eV) | Holes per cm³ | xx | xy | xz | yy | yz | zz |
| --- | --- | --- | --- | --- | --- | --- | --- |
| −0.260 | 1.46×10¹⁶ | 0.0077 | 0.0043 | −0.0065 | 0.0158 | −0.0233 | 0.0367 |
| −0.240 | 3.17×10¹⁶ | 0.0168 | 0.0093 | −0.0140 | 0.0343 | −0.0507 | 0.0797 |
| −0.220 | 6.86×10¹⁶ | 0.0364 | 0.0202 | −0.0304 | 0.0743 | −0.1099 | 0.1728 |
| −0.200 | 1.49×10¹⁷ | 0.0788 | 0.0438 | −0.0660 | 0.1611 | −0.2382 | 0.3746 |
| −0.180 | 3.22×10¹⁷ | 0.1709 | 0.0950 | −0.1430 | 0.3493 | −0.5162 | 0.8120 |
| −0.160 | 6.99×10¹⁷ | 0.3703 | 0.2059 | −0.3100 | 0.7568 | −1.1185 | 1.7594 |
| −0.140 | 1.51×10¹⁸ | 0.8019 | 0.4459 | −0.6714 | 1.6389 | −2.4221 | 3.8101 |
| −0.120 | 3.27×10¹⁸ | 1.7344 | 0.9648 | −1.4526 | 3.5451 | −5.2391 | 8.2415 |
| −0.100 | 7.07×10¹⁸ | 3.7416 | 2.0832 | −3.1366 | 7.6503 | −11.3043 | 17.7834 |
| −0.080 | 1.52×10¹⁹ | 8.0277 | 4.4784 | −6.7424 | 16.4252 | −24.2636 | 38.1735 |
| −0.060 | 3.23×10¹⁹ | 17.0281 | 9.5396 | −14.3599 | 34.8927 | −51.5128 | 81.0586 |
| −0.040 | 6.73×10¹⁹ | 35.3079 | 19.9534 | −30.0247 | 72.5699 | −106.9980 | 168.4300 |

Between those rows, the 1.0×10¹⁷ holes per cm³ of a net doping of 10¹⁷ have this σ/τ, in the same unit:

```
    0.0530     0.0294    -0.0443
    0.0294     0.1083    -0.1601
   -0.0443    -0.1601     0.2518
```

Dividing by ne²/mₑ = 0.2818, also in that unit, gives 1/m in 1/mₑ:

```
    0.188     0.105    -0.157
    0.105     0.384    -0.568
   -0.157    -0.568     0.893
```

Its principal masses are 0.77 along [−1 −2 2], 6.4 along (0.99, −0.08, 0.15) and over 30 along [−1 2 2]. The conductivity mass of grains side by side is their harmonic mean, 2.05 mₑ. The Fermi level lies 0.210 eV from the edge, inside the gap, where one parabolic band of free electrons would hold 7.36×10¹⁵ per cm³. The density-of-states mass is therefore (1.00×10¹⁷/7.36×10¹⁵)^(2/3) = 5.69 mₑ.

With four different tenths of the k-points left out of the fit, though never the two at the edges, the conductivity mass is 2.049, 2.047, 2.047 and 2.046. Its largest change, 0.0020 mₑ, is taken as the error from the sampling.

For electrons at 300 K, BoltzTraP2 returned these densities and conductivities, with σ/τ in 10¹⁶ S/(m s):

| Fermi level into the band (eV) | Electrons per cm³ | xx | xy | xz | yy | yz | zz |
| --- | --- | --- | --- | --- | --- | --- | --- |
| −0.220 | 1.29×10¹⁶ | 0.0339 | 0.0049 | −0.0093 | 0.0235 | −0.0205 | 0.0303 |
| −0.200 | 2.79×10¹⁶ | 0.0735 | 0.0107 | −0.0202 | 0.0510 | −0.0444 | 0.0657 |
| −0.180 | 6.05×10¹⁶ | 0.1593 | 0.0232 | −0.0438 | 0.1106 | −0.0963 | 0.1425 |
| −0.160 | 1.31×10¹⁷ | 0.3452 | 0.0503 | −0.0950 | 0.2397 | −0.2088 | 0.3090 |
| −0.140 | 2.84×10¹⁷ | 0.7478 | 0.1091 | −0.2059 | 0.5193 | −0.4524 | 0.6693 |
| −0.120 | 6.14×10¹⁷ | 1.6182 | 0.2361 | −0.4457 | 1.1240 | −0.9792 | 1.4489 |
| −0.100 | 1.33×10¹⁸ | 3.4954 | 0.5102 | −0.9633 | 2.4281 | −2.1156 | 3.1308 |
| −0.080 | 2.86×10¹⁸ | 7.5196 | 1.0987 | −2.0742 | 5.2246 | −4.5538 | 6.7408 |
| −0.060 | 6.11×10¹⁸ | 16.0414 | 2.3489 | −4.4334 | 11.1505 | −9.7259 | 14.4047 |
| −0.040 | 1.29×10¹⁹ | 33.6513 | 4.9489 | −9.3374 | 23.4126 | −20.4517 | 30.3240 |
| −0.020 | 2.64×10¹⁹ | 68.4423 | 10.1505 | −19.1401 | 47.7050 | −41.7925 | 62.0992 |
| 0.000 | 5.17×10¹⁹ | 132.3940 | 19.9319 | −37.5574 | 92.5963 | −81.5400 | 121.6190 |
| +0.020 | 9.56×10¹⁹ | 239.1750 | 36.8883 | −69.4933 | 168.2770 | −149.4190 | 224.1890 |

Between those rows, the 1.0×10¹⁷ electrons per cm³ of a net doping of 10¹⁷ have this σ/τ, in the same unit:

```
    0.2634     0.0384    -0.0725
    0.0384     0.1829    -0.1593
   -0.0725    -0.1593     0.2357
```

Dividing by ne²/mₑ = 0.2818, also in that unit, gives 1/m in 1/mₑ:

```
    0.935     0.136    -0.257
    0.136     0.649    -0.565
   -0.257    -0.565     0.837
```

Its principal masses are 0.68 along [−1 −1 1], 1.3 along (0.88, −0.37, 0.30) and 6.1 along [−1 1 2]. The conductivity mass of grains side by side is their harmonic mean, 1.24 mₑ. The Fermi level lies 0.167 eV from the edge, inside the gap, where one parabolic band of free electrons would hold 3.93×10¹⁶ per cm³. The density-of-states mass is therefore (1.00×10¹⁷/3.93×10¹⁶)^(2/3) = 1.87 mₑ.

With four different tenths of the k-points left out of the fit, though never the two at the edges, the conductivity mass is 1.240, 1.240, 1.243 and 1.240. Its largest change, 0.0032 mₑ, is taken as the error from the sampling. BoltzTraP2's four fits and sums, for both carriers, took 31 s on 4 CPUs (Intel Xeon @ 2.80GHz).

Hotter carriers reach further from the edge, where a band is no longer a parabola and other valleys begin:

| Carriers | T (K) | Lightest | Middle | Heaviest | Conductivity mass | Density-of-states mass |
| --- | --- | --- | --- | --- | --- | --- |
| holes | 300 | 0.773 | 6.42 | over 30 | 2.05 | 5.69 |
| holes | 600 | 0.909 | 8.53 | over 30 | 2.41 | 5.44 |
| holes | 900 | 1.04 | 9.96 | over 30 | 2.76 | 5.17 |
| electrons | 300 | 0.681 | 1.27 | 6.09 | 1.24 | 1.87 |
| electrons | 600 | 0.770 | 1.94 | 8.16 | 1.55 | 2.44 |
| electrons | 900 | 0.855 | 2.77 | 10.8 | 1.85 | 2.81 |

### The undoped crystal

A band holds carriers as N = 2(m kT/2πħ²)^(3/2) levels at its edge would, with m the density-of-states mass above. Heat then excites nᵢ = √(N_c N_v) exp(−E_g/2kT) of each kind. The gap is 4.692 + 2.485 = 7.177 eV, with the correction from the dielectric-dependent hybrid of r²SCAN, and is kept at its value for atoms at rest. Hybrids differ in how much exact exchange they mix in, and so in the gap. In the calculation of this polymorph's optics, HSE06 widens it by 5.471 − 4.743 = 0.728 eV. That would multiply nᵢ at 300 K by exp((2.485 − 0.728) eV/2kT), which is about 5.7×10¹⁴, and shows how uncertain nᵢ is.

| T (K) | N_c (per cm³) | N_v (per cm³) | E_g/2kT | nᵢ (per cm³) | Fermi level above the valence top (eV) |
| --- | --- | --- | --- | --- | --- |
| 300 | 6.39×10¹⁹ | 3.41×10²⁰ | 138.82 | 7.62×10⁻⁴¹ | 3.610 |
| 600 | 2.71×10²⁰ | 9.00×10²⁰ | 69.41 | 3.55×10⁻¹⁰ | 3.620 |
| 900 | 6.15×10²⁰ | 1.53×10²¹ | 46.27 | 7.79 | 3.624 |

### The Hall effect

With one kind of carrier alone, a Hall measurement gives n/r in place of the carriers' density n. With one time between collisions, the factor r is 1 for a single parabolic band, and departs from it where bands are warped or where light and heavy carriers conduct together. The sums were taken on a mesh of 125×99×99. For each carrier, S is the sum of v²(−∂f/∂E) along an axis, in 1/mₑ, and A is that of the slopes times the band's curvature in the plane of two axes, in 1/mₑ². For a field along axis 3, r₃ = A₁₂/(S₁S₂), and likewise for the others. None is given where the carriers would have to move along an axis with a mass over 3, since they would hop. A time that changes with energy would raise r. The fit and these sums took 35 s on 16 CPUs (Intel Xeon @ 2.80GHz).

For electrons, axes 1, 2 and 3 lie along [−1 −1 1], (−0.88, 0.37, −0.30) and [−1 1 2].

| T (K) | Per cm³ | S₁ | S₂ | S₃ | A₂₃ | A₁₃ | A₁₂ | r₃ |
| --- | --- | --- | --- | --- | --- | --- | --- | --- |
| 300 | 10¹⁷ | 1.469 | 0.7880 | 0.1642 | 0.1284 | 0.2332 | 1.156 | 1.00 |
| 300 | 10¹⁹ | 1.466 | 0.7830 | 0.1636 | 0.1270 | 0.2316 | 1.146 | 1.00 |
| 300 | 10²⁰ | 1.439 | 0.7428 | 0.1586 | 0.1162 | 0.2184 | 1.067 | 1.00 |
| 600 | 10¹⁷ | 1.295 | 0.5184 | 0.1248 | 0.06666 | 0.1473 | 0.6991 | 1.04 |
| 600 | 10¹⁹ | 1.293 | 0.5161 | 0.1244 | 0.06613 | 0.1465 | 0.6951 | 1.04 |
| 600 | 10²⁰ | 1.280 | 0.4960 | 0.1215 | 0.06158 | 0.1401 | 0.6614 | 1.04 |
| 900 | 10¹⁷ | 1.162 | 0.3631 | 0.09745 | 0.03851 | 0.09613 | 0.4554 | 1.08 |
| 900 | 10¹⁹ | 1.161 | 0.3621 | 0.09727 | 0.03830 | 0.09578 | 0.4537 | 1.08 |
| 900 | 10²⁰ | 1.154 | 0.3526 | 0.09569 | 0.03646 | 0.09271 | 0.4386 | 1.08 |

### Limits

A mass's error bar is its largest change when a tenth of the k-points is left out of the fit. That covers the sampling alone, and not the functional or the model. Along (0.99, −0.08, 0.15) and [−1 2 2] the holes' mass is over 3, so their motion that way would be by hopping, and band transport's values along it aren't to be believed. Along [−1 1 2] the electrons' mass is over 3, so their motion that way would be by hopping, and band transport's values along it aren't to be believed. No Boltzmann mobility is given. It would need the static permittivity and the elastic constants of this cell from DFT. Whether the crystal can be doped is a question for its defects.

## Thermoelectric transport in Sn2B2OF8 (S6)

The bands are VASP's, in r²SCAN, with a Hubbard U where the polymorph has one.

The values are those of state S6, which stands for the polymorph. The bands, and any rates of scattering, are those of the calculation of the carriers.

### From the bands alone

The Seebeck coefficient S is the mean entropy that a carrier takes with it, over its charge. It depends on how the time between collisions changes with energy, and not on its size, so with few carriers, all of one kind, the bands nearly settle it. Rigid bands are filled to each doping. Two simple models show how much it hangs on the scattering: one time for all carriers, and a rate in proportion to the density of states, as sound waves give. σ/τ is the conductivity for each second of that one time. A mean S is tr(σS)/tr σ, in which each direction counts by its conductivity, so off-diagonal terms can put it outside the three entries shown. The second model's rate can turn the sign of S, which is that model's doing and no prediction. Where heat excites about as many carriers as the doping gives, electrons and holes cancel in S, which then hangs on the gap and on the ratio of their times.

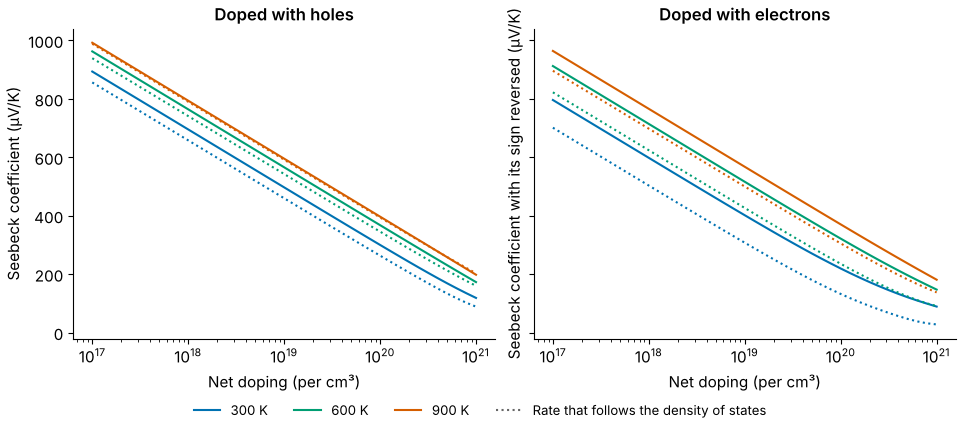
The Seebeck coefficient of Sn2B2OF8 (S6) from its bands alone, for grains side by side. Solid lines give every carrier the same time between collisions, and dotted ones a rate of scattering in proportion to the density of states.

With holes, BoltzTraP2's sums give the following, with S in μV/K:

| T (K) | Net doping per cm³ | Fermi level into the band (eV) | S xx | S yy | S zz | Mean S | Mean S in the second model | σ/τ (S/(m s)) |
| --- | --- | --- | --- | --- | --- | --- | --- | --- |
| 300 | 10¹⁷ | −0.210 | +883 | +992 | +916 | +893 | +856 | 1.38×10¹⁵ |
| 300 | 3×10¹⁷ | −0.182 | +789 | +898 | +822 | +799 | +762 | 4.13×10¹⁵ |
| 300 | 10¹⁸ | −0.151 | +685 | +794 | +719 | +695 | +658 | 1.38×10¹⁶ |
| 300 | 3×10¹⁸ | −0.122 | +590 | +699 | +624 | +601 | +563 | 4.13×10¹⁶ |
| 300 | 10¹⁹ | −0.091 | +487 | +596 | +520 | +497 | +460 | 1.38×10¹⁷ |
| 300 | 3×10¹⁹ | −0.062 | +393 | +501 | +425 | +403 | +366 | 4.12×10¹⁷ |
| 300 | 10²⁰ | −0.029 | +290 | +397 | +322 | +300 | +263 | 1.36×10¹⁸ |
| 300 | 3×10²⁰ | +0.005 | +199 | +299 | +228 | +209 | +173 | 4.01×10¹⁸ |
| 300 | 10²¹ | +0.056 | +112 | +172 | +129 | +119 | +89 | 1.24×10¹⁹ |
| 600 | 10¹⁷ | −0.471 | +964 | +990 | +974 | +962 | +939 | 1.17×10¹⁵ |
| 600 | 3×10¹⁷ | −0.414 | +869 | +896 | +879 | +868 | +845 | 3.51×10¹⁵ |
| 600 | 10¹⁸ | −0.352 | +766 | +792 | +776 | +764 | +741 | 1.17×10¹⁶ |
| 600 | 3×10¹⁸ | −0.295 | +671 | +697 | +681 | +670 | +646 | 3.51×10¹⁶ |
| 600 | 10¹⁹ | −0.232 | +567 | +594 | +577 | +566 | +543 | 1.17×10¹⁷ |
| 600 | 3×10¹⁹ | −0.175 | +473 | +499 | +482 | +471 | +448 | 3.50×10¹⁷ |
| 600 | 10²⁰ | −0.111 | +370 | +394 | +379 | +368 | +346 | 1.16×10¹⁸ |
| 600 | 3×10²⁰ | −0.050 | +277 | +296 | +284 | +274 | +254 | 3.43×10¹⁸ |
| 600 | 10²¹ | +0.027 | +180 | +181 | +180 | +173 | +160 | 1.09×10¹⁹ |
| 900 | 10¹⁷ | −0.747 | +1003 | +996 | +999 | +992 | +988 | 1.02×10¹⁵ |
| 900 | 3×10¹⁷ | −0.662 | +908 | +901 | +904 | +897 | +894 | 3.06×10¹⁵ |
| 900 | 10¹⁸ | −0.569 | +805 | +798 | +801 | +794 | +790 | 1.02×10¹⁶ |
| 900 | 3×10¹⁸ | −0.484 | +710 | +703 | +706 | +699 | +695 | 3.06×10¹⁶ |
| 900 | 10¹⁹ | −0.390 | +606 | +599 | +602 | +595 | +592 | 1.02×10¹⁷ |
| 900 | 3×10¹⁹ | −0.304 | +512 | +504 | +508 | +501 | +497 | 3.06×10¹⁷ |
| 900 | 10²⁰ | −0.210 | +408 | +400 | +404 | +397 | +394 | 1.01×10¹⁸ |
| 900 | 3×10²⁰ | −0.120 | +315 | +304 | +309 | +302 | +301 | 3.01×10¹⁸ |
| 900 | 10²¹ | −0.013 | +213 | +194 | +203 | +198 | +203 | 9.59×10¹⁸ |

With four different tenths of the k-points left out of the fit, the mean S at 300 K and 10¹⁹ holes per cm³ is +497.0, +496.9, +497.0 and +496.9.

With electrons, BoltzTraP2's sums give the following, with S in μV/K:

| T (K) | Net doping per cm³ | Fermi level into the band (eV) | S xx | S yy | S zz | Mean S | Mean S in the second model | σ/τ (S/(m s)) |
| --- | --- | --- | --- | --- | --- | --- | --- | --- |
| 300 | 10¹⁷ | −0.167 | −783 | −780 | −817 | −796 | −701 | 2.27×10¹⁵ |
| 300 | 3×10¹⁷ | −0.139 | −688 | −686 | −723 | −702 | −607 | 6.82×10¹⁵ |
| 300 | 10¹⁸ | −0.107 | −585 | −582 | −619 | −598 | −503 | 2.27×10¹⁶ |
| 300 | 3×10¹⁸ | −0.079 | −491 | −488 | −525 | −504 | −409 | 6.81×10¹⁶ |
| 300 | 10¹⁹ | −0.047 | −388 | −386 | −423 | −402 | −308 | 2.27×10¹⁷ |
| 300 | 3×10¹⁹ | −0.016 | −297 | −295 | −332 | −311 | −219 | 6.75×10¹⁷ |
| 300 | 10²⁰ | +0.022 | −204 | −203 | −241 | −219 | −132 | 2.20×10¹⁸ |
| 300 | 3×10²⁰ | +0.065 | −129 | −130 | −170 | −148 | −70 | 6.22×10¹⁸ |
| 300 | 10²¹ | +0.130 | −58 | −71 | −106 | −89 | −28 | 1.76×10¹⁹ |
| 600 | 10¹⁷ | −0.409 | −879 | −885 | −936 | −912 | −822 | 1.82×10¹⁵ |
| 600 | 3×10¹⁷ | −0.352 | −784 | −790 | −842 | −818 | −728 | 5.46×10¹⁵ |
| 600 | 10¹⁸ | −0.290 | −681 | −686 | −738 | −714 | −624 | 1.82×10¹⁶ |
| 600 | 3×10¹⁸ | −0.233 | −586 | −592 | −643 | −620 | −530 | 5.46×10¹⁶ |
| 600 | 10¹⁹ | −0.170 | −483 | −488 | −540 | −516 | −426 | 1.82×10¹⁷ |
| 600 | 3×10¹⁹ | −0.112 | −389 | −395 | −446 | −422 | −334 | 5.43×10¹⁷ |
| 600 | 10²⁰ | −0.047 | −287 | −294 | −344 | −322 | −235 | 1.78×10¹⁸ |
| 600 | 3×10²⁰ | +0.018 | −198 | −206 | −254 | −234 | −155 | 5.15×10¹⁸ |
| 600 | 10²¹ | +0.103 | −107 | −119 | −161 | −147 | −91 | 1.54×10¹⁹ |
| 900 | 10¹⁷ | −0.677 | −929 | −935 | −980 | −964 | −896 | 1.52×10¹⁵ |
| 900 | 3×10¹⁷ | −0.591 | −835 | −841 | −885 | −869 | −802 | 4.57×10¹⁵ |
| 900 | 10¹⁸ | −0.498 | −731 | −737 | −782 | −766 | −698 | 1.52×10¹⁶ |
| 900 | 3×10¹⁸ | −0.413 | −636 | −643 | −687 | −671 | −603 | 4.57×10¹⁶ |
| 900 | 10¹⁹ | −0.319 | −533 | −539 | −583 | −568 | −500 | 1.52×10¹⁷ |
| 900 | 3×10¹⁹ | −0.233 | −438 | −445 | −489 | −473 | −406 | 4.56×10¹⁷ |
| 900 | 10²⁰ | −0.138 | −336 | −342 | −385 | −370 | −305 | 1.50×10¹⁸ |
| 900 | 3×10²⁰ | −0.047 | −244 | −250 | −292 | −278 | −218 | 4.41×10¹⁸ |
| 900 | 10²¹ | +0.066 | −148 | −154 | −191 | −181 | −138 | 1.36×10¹⁹ |

With four different tenths of the k-points left out of the fit, the mean S at 300 K and 10¹⁹ electrons per cm³ is −401.7, −401.6, −401.5 and −401.7.

### Limits

The error bar on a Seebeck coefficient from the bands alone is its largest change when a tenth of the k-points is left out of the fit. That covers the sampling alone, and not the functional or the model. Along (0.99, −0.08, 0.15) and [−1 2 2] the holes' mass is over 3, so their motion that way would be by hopping, and band transport's values along it aren't to be believed. Along [−1 1 2] the electrons' mass is over 3, so their motion that way would be by hopping, and band transport's values along it aren't to be believed. No power factor is given. It would need the static permittivity and the elastic constants of this cell from DFT. The bands are taken as rigid, and as they are at 0 K. Whether the crystal can be doped so far, or survives these temperatures, isn't decided here.
